# Simulated properties of Ho2Re3H18, polymorph S32

The nominal charges in Ho2Re3H18 are Ho +3, Re +4 and H -1. A structure search gave the polymorphs and their orderings their names. “The learned potential” is the interatomic potential of that search. These logs supplement a report on the compound, whose other calculations supply the inputs that aren't derived here.

S32, an ordered state, as relaxed in r²SCAN+rVV10 with no U, in fractional coordinates:
P1; a 4.547, b 8.363, c 9.553, α 76.2, β 89.4, γ 74.3
Ho 0.028 0.227 0.600
Ho 0.341 0.570 0.796
Ho 0.052 0.205 0.153
Ho 0.373 0.566 0.283
Re 0.836 0.620 0.543
Re 0.591 0.176 0.884
Re 0.228 0.896 0.925
Re 0.864 0.611 0.060
Re 0.563 0.172 0.391
Re 0.204 0.891 0.436
H 0.564 0.962 0.916
H 0.506 0.767 0.596
H 0.011 0.772 0.594
H 0.653 0.105 0.733
H 0.793 0.301 0.362
H 0.895 0.561 0.892
H 0.510 0.270 0.527
H 0.881 0.023 0.519
H 0.713 0.322 0.767
H 0.015 0.822 0.826
H 0.482 0.767 0.073
H 0.865 0.540 0.720
H 0.518 0.767 0.860
H 0.284 0.285 0.771
H 0.254 0.968 0.745
H 0.288 0.289 0.956
H 0.396 0.023 0.519
H 0.206 0.301 0.360
H 0.842 0.712 0.197
H 0.202 0.961 0.081
H 0.972 0.817 0.040
H 0.527 0.257 0.211
H 0.000 0.111 0.882
H 0.592 0.498 0.574
H 0.734 0.310 0.949
H 0.865 0.010 0.323
H 0.639 0.481 0.066
H 0.026 0.739 0.398
H 0.546 0.748 0.393
H 0.915 0.475 0.218
H 0.426 0.013 0.321
H 0.228 0.491 0.074
H 0.906 0.499 0.424
H 0.196 0.495 0.583
H 0.202 0.890 0.264
H 0.658 0.089 0.064
Ho has 13 to 15 H at 2.22–2.75 Å (uncounted ones from 2.66); Re has 7 to 9 H at 1.63–1.95 Å.
By those neighbours, the Ho polyhedra share corners, edges and faces with one another and form a three-dimensional network; the Re polyhedra share corners and edges with one another and form chains. All the bonds between cations and anions together form a three-dimensional network.

A calculation below may use another cell or other axes, or relax the structure again.

## Charges and bonding of Ho2Re3H18 in polymorph S32

It is one ordered structure, in space group P1.

Bader's analysis divides space at the surfaces across which the electron density has no gradient, so that each nucleus has a basin. The basins were found in the density of all electrons, rebuilt from the projector-augmented waves, with the weights of Yu and Trinkle in critic2. The smooth valence density was then added up in them, since a grid can't resolve the cusps at the nuclei.

The cell has 46 atoms, and these vectors in Å, which fix the axes x, y and z and all fractional coordinates: a₁ = (4.5469, 0.0007, -0.0009); a₂ = (2.2559, 8.0533, -0.0004); a₃ = (0.0956, 2.3425, 9.2610). The 4f electrons of Ho are kept in the core, so their levels, moments and transitions are left out. The density is that of r²SCAN+rVV10 in VASP at 600 eV, on a 5×3×3 mesh of k-points, and is tabulated on a grid of 72×120×144 points.

```
       N       E                     dE             d eps       ncg     rms          rms(c)
DAV:   1    -0.586118981546E+03   -0.58612E+03   -0.98554E-05  7780   0.839E-02    0.796E-02
DAV:   2    -0.586118980556E+03    0.99020E-06   -0.46727E-06  4900   0.136E-02    0.789E-02
DAV:   3    -0.586118980114E+03    0.44169E-06   -0.27598E-06  4164   0.136E-02    0.727E-02
DAV:   4    -0.586118980875E+03   -0.76070E-06   -0.36727E-06  4116   0.135E-02    0.413E-02
DAV:   5    -0.586118978964E+03    0.19103E-05   -0.24084E-06  3996   0.151E-02
   1 F= -.58611898E+03 E0= -.58611898E+03  d E =-.292229E-10
```

This is critic2's table, with the atoms in order of atomic number. Volumes are in bohr³, each of 0.14818 Å³. The last column has the valence electrons in each basin, and the columns cp, ncp and mult, which label the sites, aren't used. Nor are Pop and Lap, the sums of the whole density and its Laplacian, which the cusps spoil.

```
* Integrated atomic properties
# Integrable properties 1 to 4
# Id   cp   ncp   Name  Z   mult     Volume            Pop             Lap          electrons
  1    1    1      H    1   --   2.92706461E+01  1.26935281E+00 -1.12644309E+00  1.26850163E+00
  2    2    2      H    1   --   3.85715777E+01  1.35027684E+00 -1.19461579E-01  1.34716433E+00
  3    3    3      H    1   --   3.88410129E+01  1.35152456E+00  2.66205057E-01  1.34834160E+00
  4    4    4      H    1   --   4.11675242E+01  1.30839461E+00 -3.19061453E-01  1.30480001E+00
  5    5    5      H    1   --   3.37838937E+01  1.41082099E+00 -1.06688614E-01  1.40333877E+00
  6    6    6      H    1   --   4.00898210E+01  1.44003173E+00  9.52254036E-01  1.43347145E+00
  7    7    7      H    1   --   3.73222237E+01  1.38188310E+00  2.88728615E-01  1.37514915E+00
  8    8    8      H    1   --   3.58537089E+01  1.34924524E+00  2.36490004E-01  1.34489922E+00
  9    9    9      H    1   --   3.24168788E+01  1.31635337E+00  5.03594483E-02  1.30942844E+00
  10   10   10     H    1   --   4.12585549E+01  1.31177262E+00  1.61399768E-01  1.30755112E+00
  11   11   11     H    1   --   3.16636211E+01  1.30219021E+00 -5.75862322E-02  1.29908400E+00
  12   12   12     H    1   --   3.52912217E+01  1.33072855E+00  4.01045467E-01  1.32501222E+00
  13   13   13     H    1   --   3.64016426E+01  1.31252480E+00 -6.63258333E-01  1.30732620E+00
  14   14   14     H    1   --   3.66340481E+01  1.36192902E+00 -5.02574171E-01  1.35533526E+00
  15   15   15     H    1   --   4.05163091E+01  1.32423934E+00  8.92105674E-01  1.31942160E+00
  16   16   16     H    1   --   3.83236797E+01  1.38197523E+00  9.42531916E-02  1.37505885E+00
  17   17   17     H    1   --   3.56649269E+01  1.35514744E+00  8.88520403E-02  1.35100293E+00
  18   18   18     H    1   --   3.34014022E+01  1.39633859E+00  1.96319798E-01  1.38916574E+00
  19   19   19     H    1   --   4.29281998E+01  1.31493469E+00  1.92610004E+00  1.31121778E+00
  20   20   20     H    1   --   3.86790042E+01  1.35217632E+00  2.01834835E-01  1.34725054E+00
  21   21   21     H    1   --   3.14074150E+01  1.27770449E+00  3.48998893E-02  1.27655807E+00
  22   22   22     H    1   --   3.71400786E+01  1.38384698E+00 -2.98008881E-01  1.37701515E+00
  23   23   23     H    1   --   2.87766768E+01  1.29904246E+00 -3.50331504E-01  1.29684735E+00
  24   24   24     H    1   --   3.61528945E+01  1.36384230E+00 -1.06961102E-01  1.35891271E+00
  25   25   25     H    1   --   3.56557246E+01  1.32481548E+00  2.56415486E-01  1.31885784E+00
  26   26   26     H    1   --   3.26554880E+01  1.29801114E+00 -1.26131178E-01  1.29430814E+00
  27   27   27     H    1   --   3.63183901E+01  1.37101932E+00  7.87235690E-01  1.36584253E+00
  28   28   28     H    1   --   3.21853523E+01  1.35378463E+00 -2.41434186E-01  1.34939053E+00
  29   29   29     H    1   --   3.34047801E+01  1.35046463E+00  2.30352587E-01  1.34636891E+00
  30   30   30     H    1   --   3.00242831E+01  1.30506971E+00  1.80674805E-01  1.29895148E+00
  31   31   31     H    1   --   3.37562043E+01  1.31832602E+00  3.19693286E-01  1.31432418E+00
  32   32   32     H    1   --   3.65185600E+01  1.37806999E+00 -4.57029720E-02  1.37218256E+00
  33   33   33     H    1   --   3.54947108E+01  1.37204232E+00 -1.75538555E+00  1.36618062E+00
  34   34   34     H    1   --   3.59425868E+01  1.36216247E+00  8.61687315E-02  1.35672782E+00
  35   35   35     H    1   --   3.42611322E+01  1.21497395E+00 -3.74303706E+00  1.21148251E+00
  36   36   36     H    1   --   4.54088918E+01  1.33766562E+00  2.14413068E-01  1.33421405E+00
  37   37   37     Ho   67  --   9.72287191E+01  6.24295041E+01  5.69829891E-01  7.12646864E+00
  38   38   38     Ho   67  --   9.91981353E+01  6.10389186E+01  2.26814787E-01  7.07987995E+00
  39   39   39     Ho   67  --   9.86134397E+01  6.29335359E+01 -9.29576909E-01  7.11007029E+00
  40   40   40     Ho   67  --   1.01279679E+02  6.45140361E+01  8.92918678E-01  7.11892342E+00
  41   41   41     Re   75  --   1.01300397E+02  7.14615515E+01 -8.18715320E-01  1.42819328E+01
  42   42   42     Re   75  --   9.42114194E+01  7.08257225E+01  2.37207243E+00  1.40971106E+01
  43   43   43     Re   75  --   9.65006893E+01  6.96810336E+01 -2.42310546E-01  1.40926043E+01
  44   44   44     Re   75  --   1.05165807E+02  7.04874150E+01 -1.92306809E+00  1.44420667E+01
  45   45   45     Re   75  --   1.00600688E+02  6.96742744E+01 -1.20737104E+00  1.43872278E+01
  46   46   46     Re   75  --   1.01092791E+02  7.32003208E+01  2.75567051E+00  1.42030301E+01
------------------------------------------------------------------------------------------------
  Sum                            2.28837483E+03  7.24478994E+02 -3.55004914E-12  1.62000000E+02
```

critic2 took 3.3 s, reading the grids included, with 16 threads (AMD EPYC).

The basins hold 162.000 of the cell's 162 valence electrons, and fill 339.10 of its 339.10 Å³. An atom's charge is the valence count that the calculation gives it, less the electrons N in its basin. Its radius is that of a sphere of the basin's volume.

| Site | Atoms | Fractional position | Valence | N | Charge (e) | Volume (Å³) | Radius (Å) |
| --- | --- | --- | --- | --- | --- | --- | --- |
| Ho1 | 1 | 0.028 0.227 0.600 | 9 | 7.127 | +1.873 | 14.41 | 1.51 |
| Ho2 | 1 | 0.341 0.570 0.796 | 9 | 7.080 | +1.920 | 14.70 | 1.52 |
| Ho3 | 1 | 0.052 0.205 0.153 | 9 | 7.110 | +1.890 | 14.61 | 1.52 |
| Ho4 | 1 | 0.373 0.566 0.283 | 9 | 7.119 | +1.881 | 15.01 | 1.53 |
| Re1 | 1 | 0.836 0.620 0.543 | 15 | 14.282 | +0.718 | 15.01 | 1.53 |
| Re2 | 1 | 0.591 0.176 0.884 | 15 | 14.097 | +0.903 | 13.96 | 1.49 |
| Re3 | 1 | 0.228 0.896 0.925 | 15 | 14.093 | +0.907 | 14.30 | 1.51 |
| Re4 | 1 | 0.864 0.611 0.060 | 15 | 14.442 | +0.558 | 15.58 | 1.55 |
| Re5 | 1 | 0.563 0.172 0.391 | 15 | 14.387 | +0.613 | 14.91 | 1.53 |
| Re6 | 1 | 0.204 0.891 0.435 | 15 | 14.203 | +0.797 | 14.98 | 1.53 |
| H1 | 1 | 0.564 0.962 0.916 | 1 | 1.268 | -0.268 | 4.34 | 1.01 |
| H2 | 1 | 0.505 0.767 0.596 | 1 | 1.347 | -0.347 | 5.72 | 1.11 |
| H3 | 1 | 0.011 0.772 0.594 | 1 | 1.348 | -0.348 | 5.76 | 1.11 |
| H4 | 1 | 0.653 0.105 0.733 | 1 | 1.305 | -0.305 | 6.10 | 1.13 |
| H5 | 1 | 0.793 0.301 0.362 | 1 | 1.403 | -0.403 | 5.01 | 1.06 |
| H6 | 1 | 0.895 0.561 0.892 | 1 | 1.433 | -0.433 | 5.94 | 1.12 |
| H7 | 1 | 0.510 0.270 0.527 | 1 | 1.375 | -0.375 | 5.53 | 1.10 |
| H8 | 1 | 0.881 0.023 0.519 | 1 | 1.345 | -0.345 | 5.31 | 1.08 |
| H9 | 1 | 0.713 0.322 0.767 | 1 | 1.309 | -0.309 | 4.80 | 1.05 |
| H10 | 1 | 0.015 0.822 0.826 | 1 | 1.308 | -0.308 | 6.11 | 1.13 |
| H11 | 1 | 0.482 0.767 0.073 | 1 | 1.299 | -0.299 | 4.69 | 1.04 |
| H12 | 1 | 0.865 0.540 0.720 | 1 | 1.325 | -0.325 | 5.23 | 1.08 |
| H13 | 1 | 0.518 0.767 0.860 | 1 | 1.307 | -0.307 | 5.39 | 1.09 |
| H14 | 1 | 0.284 0.285 0.770 | 1 | 1.355 | -0.355 | 5.43 | 1.09 |
| H15 | 1 | 0.254 0.968 0.745 | 1 | 1.319 | -0.319 | 6.00 | 1.13 |
| H16 | 1 | 0.288 0.289 0.956 | 1 | 1.375 | -0.375 | 5.68 | 1.11 |
| H17 | 1 | 0.396 0.023 0.519 | 1 | 1.351 | -0.351 | 5.29 | 1.08 |
| H18 | 1 | 0.206 0.301 0.360 | 1 | 1.389 | -0.389 | 4.95 | 1.06 |
| H19 | 1 | 0.842 0.712 0.197 | 1 | 1.311 | -0.311 | 6.36 | 1.15 |
| H20 | 1 | 0.202 0.961 0.081 | 1 | 1.347 | -0.347 | 5.73 | 1.11 |
| H21 | 1 | 0.972 0.817 0.040 | 1 | 1.277 | -0.277 | 4.65 | 1.04 |
| H22 | 1 | 0.527 0.257 0.211 | 1 | 1.377 | -0.377 | 5.50 | 1.10 |
| H23 | 1 | 0.000 0.111 0.882 | 1 | 1.297 | -0.297 | 4.26 | 1.01 |
| H24 | 1 | 0.592 0.498 0.574 | 1 | 1.359 | -0.359 | 5.36 | 1.09 |
| H25 | 1 | 0.734 0.310 0.949 | 1 | 1.319 | -0.319 | 5.28 | 1.08 |
| H26 | 1 | 0.865 0.010 0.323 | 1 | 1.294 | -0.294 | 4.84 | 1.05 |
| H27 | 1 | 0.639 0.481 0.066 | 1 | 1.366 | -0.366 | 5.38 | 1.09 |
| H28 | 1 | 0.026 0.739 0.398 | 1 | 1.349 | -0.349 | 4.77 | 1.04 |
| H29 | 1 | 0.546 0.748 0.393 | 1 | 1.346 | -0.346 | 4.95 | 1.06 |
| H30 | 1 | 0.915 0.475 0.218 | 1 | 1.299 | -0.299 | 4.45 | 1.02 |
| H31 | 1 | 0.426 0.013 0.321 | 1 | 1.314 | -0.314 | 5.00 | 1.06 |
| H32 | 1 | 0.228 0.491 0.074 | 1 | 1.372 | -0.372 | 5.41 | 1.09 |
| H33 | 1 | 0.906 0.499 0.424 | 1 | 1.366 | -0.366 | 5.26 | 1.08 |
| H34 | 1 | 0.196 0.495 0.583 | 1 | 1.357 | -0.357 | 5.33 | 1.08 |
| H35 | 1 | 0.202 0.890 0.264 | 1 | 1.212 | -0.212 | 5.08 | 1.07 |
| H36 | 1 | 0.658 0.089 0.064 | 1 | 1.334 | -0.334 | 6.73 | 1.17 |

For an error bar the charges were found again in r²SCAN with lighter settings: 500 eV, a 3×2×2 mesh, a grid of 54×100×120 points and no rVV10.

```
* Integrated atomic properties
# Integrable properties 1 to 4
# Id   cp   ncp   Name  Z   mult     Volume            Pop             Lap          electrons
  1    1    1      H    1   --   2.88854836E+01  1.25501955E+00 -3.13605091E+00  1.25351345E+00
  2    2    2      H    1   --   3.84749052E+01  1.33962035E+00 -7.59361728E-01  1.33608982E+00
  3    3    3      H    1   --   3.89196537E+01  1.34331490E+00  2.43756518E-01  1.33968715E+00
  4    4    4      H    1   --   4.11580564E+01  1.30952395E+00 -1.97405776E+00  1.30533602E+00
  5    5    5      H    1   --   3.35193942E+01  1.40194310E+00 -9.84969769E-02  1.39395819E+00
  6    6    6      H    1   --   3.99894877E+01  1.43628720E+00 -4.33721676E+00  1.42926714E+00
  7    7    7      H    1   --   3.73473729E+01  1.38286211E+00  7.75503477E-01  1.37555547E+00
  8    8    8      H    1   --   3.56945747E+01  1.33704742E+00 -1.93227121E+00  1.33229926E+00
  9    9    9      H    1   --   3.25483293E+01  1.31704888E+00 -1.49288606E-01  1.30958879E+00
  10   10   10     H    1   --   4.12070908E+01  1.30866251E+00  2.16758265E-01  1.30389091E+00
  11   11   11     H    1   --   3.12770055E+01  1.28818378E+00 -2.57142210E-01  1.28458027E+00
  12   12   12     H    1   --   3.52747205E+01  1.33145579E+00  2.52540840E+00  1.32516693E+00
  13   13   13     H    1   --   3.62458271E+01  1.30886053E+00  6.96673157E-02  1.30315135E+00
  14   14   14     H    1   --   3.63899560E+01  1.35427633E+00 -2.64697558E-01  1.34725937E+00
  15   15   15     H    1   --   4.09363108E+01  1.32666169E+00  1.57653023E+00  1.32132412E+00
  16   16   16     H    1   --   3.80979768E+01  1.37401975E+00 -3.74278891E-01  1.36667092E+00
  17   17   17     H    1   --   3.56236578E+01  1.34516723E+00 -1.02667802E+00  1.34060442E+00
  18   18   18     H    1   --   3.29596844E+01  1.38242152E+00 -4.59208218E-01  1.37479673E+00
  19   19   19     H    1   --   4.30330549E+01  1.31430060E+00  1.63623281E+00  1.30995032E+00
  20   20   20     H    1   --   3.89456057E+01  1.35317219E+00 -5.49809585E-01  1.34770491E+00
  21   21   21     H    1   --   3.11490219E+01  1.26477813E+00  3.70313912E+00  1.26312327E+00
  22   22   22     H    1   --   3.72033699E+01  1.38515306E+00  3.50293346E+00  1.37777962E+00
  23   23   23     H    1   --   2.83040362E+01  1.28203076E+00 -1.29818119E-01  1.27928813E+00
  24   24   24     H    1   --   3.57651408E+01  1.35323183E+00  7.46686028E+00  1.34783445E+00
  25   25   25     H    1   --   3.57232901E+01  1.32420885E+00 -4.20374476E-01  1.31773832E+00
  26   26   26     H    1   --   3.21289323E+01  1.28088110E+00 -1.05713560E-02  1.27666541E+00
  27   27   27     H    1   --   3.59791118E+01  1.36120735E+00  2.34642299E+00  1.35556391E+00
  28   28   28     H    1   --   3.20428582E+01  1.34280566E+00  3.92151638E-01  1.33782929E+00
  29   29   29     H    1   --   3.30002890E+01  1.33514170E+00  2.77286677E-02  1.33049993E+00
  30   30   30     H    1   --   3.02009242E+01  1.30970412E+00 -2.86944905E-01  1.30291281E+00
  31   31   31     H    1   --   3.34212789E+01  1.30480786E+00 -9.39237333E-02  1.30027484E+00
  32   32   32     H    1   --   3.59476811E+01  1.36084470E+00  4.86386701E-01  1.35455794E+00
  33   33   33     H    1   --   3.57303697E+01  1.37536736E+00 -1.06334615E+01  1.36890439E+00
  34   34   34     H    1   --   3.54191303E+01  1.34730705E+00 -5.25197875E-01  1.34149806E+00
  35   35   35     H    1   --   3.47439949E+01  1.22118089E+00  8.64604526E-01  1.21694982E+00
  36   36   36     H    1   --   4.53331106E+01  1.33636032E+00 -3.63419768E+00  1.33238368E+00
  37   37   37     Ho   67  --   9.72830918E+01  6.14037484E+01  2.41849335E+00  7.12551441E+00
  38   38   38     Ho   67  --   9.93664005E+01  5.94661113E+01  3.18957707E+00  7.08094018E+00
  39   39   39     Ho   67  --   9.87469284E+01  5.95967171E+01  2.05450116E-02  7.11068689E+00
  40   40   40     Ho   67  --   1.01370962E+02  6.30529890E+01  2.24933830E-01  7.11884583E+00
  41   41   41     Re   75  --   1.01817914E+02  1.03527224E+02  1.42946448E+00  1.23230722E+01
  42   42   42     Re   75  --   9.48897784E+01  7.35202596E+01  2.67878742E+00  1.21337714E+01
  43   43   43     Re   75  --   9.71908082E+01  7.00994453E+01  8.30285298E-01  1.21304489E+01
  44   44   44     Re   75  --   1.05902829E+02  7.38664948E+01 -2.82598033E+00  1.24813749E+01
  45   45   45     Re   75  --   1.01298255E+02  7.02907903E+01  4.32840777E-01  1.24354053E+01
  46   46   46     Re   75  --   1.01887176E+02  7.87051994E+01 -3.17998321E+00  1.22557423E+01
------------------------------------------------------------------------------------------------
  Sum                            2.28837483E+03  7.61523840E+02  9.48929824E-12  1.50000002E+02
```

critic2 took 1.2 s, reading the grids included, with 16 threads (Intel(R) Xeon(R) Processor).

Then they were found with those settings in the hybrid HSE06.

```
       N       E                     dE             d eps       ncg     rms          rms(c)
DAV:   1    -0.256054742293E+03   -0.25605E+03   -0.43687E+00  2760   0.140E+01    0.325E+00
DAV:   2    -0.256086535738E+03   -0.31793E-01   -0.31732E-01  2865   0.538E+00    0.342E+00
DAV:   3    -0.256079265876E+03    0.72699E-02   -0.40834E-02  2880   0.214E+00    0.321E+00
DAV:   4    -0.256075362574E+03    0.39033E-02   -0.10998E-02  2400   0.937E-01    0.278E+00
DAV:   5    -0.256072939967E+03    0.24226E-02   -0.26166E-03  1620   0.518E-01    0.237E+00
DAV:   6    -0.256071471257E+03    0.14687E-02   -0.81097E-04  1200   0.380E-01    0.176E+00
DAV:   7    -0.256070682807E+03    0.78845E-03   -0.74458E-04  1110   0.437E-01    0.146E+00
DAV:   8    -0.256070348056E+03    0.33475E-03   -0.13523E-03  1230   0.460E-01    0.106E+00
DAV:   9    -0.256070197194E+03    0.15086E-03   -0.70153E-04  1110   0.429E-01    0.877E-01
DAV:  10    -0.256070163589E+03    0.33605E-04   -0.84050E-04  1170   0.438E-01    0.652E-01
DAV:  11    -0.256070164500E+03   -0.91084E-06   -0.55379E-04  1080   0.412E-01    0.543E-01
DAV:  12    -0.256070187968E+03   -0.23468E-04   -0.49893E-04  1080   0.396E-01    0.395E-01
DAV:  13    -0.256070218957E+03   -0.30989E-04   -0.43061E-04  1080   0.376E-01    0.337E-01
DAV:  14    -0.256070251289E+03   -0.32333E-04   -0.36700E-04  1080   0.338E-01
   1 F= -.25607025E+03 E0= -.25607025E+03  d E =-.109252E-11
```

```
* Integrated atomic properties
# Integrable properties 1 to 4
# Id   cp   ncp   Name  Z   mult     Volume            Pop             Lap          electrons
  1    1    1      H    1   --   2.86862017E+01  1.24821156E+00 -3.11306366E+00  1.24686964E+00
  2    2    2      H    1   --   3.81107290E+01  1.32807797E+00 -8.28404219E-01  1.32472265E+00
  3    3    3      H    1   --   3.85465271E+01  1.33081069E+00  1.98488778E-02  1.32737481E+00
  4    4    4      H    1   --   4.07681118E+01  1.29968962E+00 -1.81512772E+00  1.29573719E+00
  5    5    5      H    1   --   3.33698077E+01  1.39713069E+00 -9.85728726E-02  1.38927199E+00
  6    6    6      H    1   --   4.00382758E+01  1.43688934E+00 -4.42270748E+00  1.42987386E+00
  7    7    7      H    1   --   3.71310930E+01  1.37619584E+00  6.49262418E-01  1.36902903E+00
  8    8    8      H    1   --   3.53295155E+01  1.32414074E+00 -1.84520693E+00  1.31956070E+00
  9    9    9      H    1   --   3.23241283E+01  1.30903421E+00 -1.15982120E-01  1.30170288E+00
  10   10   10     H    1   --   4.08314241E+01  1.29832994E+00  1.91225391E-01  1.29374831E+00
  11   11   11     H    1   --   3.09404389E+01  1.27670294E+00 -2.82872933E-01  1.27322989E+00
  12   12   12     H    1   --   3.50964872E+01  1.32603558E+00  2.67439413E+00  1.31989069E+00
  13   13   13     H    1   --   3.58532837E+01  1.29635670E+00  2.46539354E-02  1.29081936E+00
  14   14   14     H    1   --   3.61472355E+01  1.34729913E+00 -2.17413044E-01  1.34038575E+00
  15   15   15     H    1   --   4.06197042E+01  1.31955928E+00  3.03855084E+00  1.31434045E+00
  16   16   16     H    1   --   3.78547544E+01  1.36707857E+00 -3.53451533E-01  1.35983307E+00
  17   17   17     H    1   --   3.53240804E+01  1.33394636E+00 -1.10226919E+00  1.32952985E+00
  18   18   18     H    1   --   3.27885836E+01  1.37673771E+00 -4.47101411E-01  1.36926674E+00
  19   19   19     H    1   --   4.29136380E+01  1.31224761E+00  1.37465299E+00  1.30815838E+00
  20   20   20     H    1   --   3.88263313E+01  1.34975178E+00 -4.22259041E-01  1.34438010E+00
  21   21   21     H    1   --   3.09181265E+01  1.25746955E+00  3.84552863E+00  1.25592124E+00
  22   22   22     H    1   --   3.69485521E+01  1.37713706E+00  3.51862633E+00  1.36991704E+00
  23   23   23     H    1   --   2.80517350E+01  1.27317521E+00 -2.23173109E-01  1.27052973E+00
  24   24   24     H    1   --   3.55782172E+01  1.34774723E+00  7.36153205E+00  1.34248222E+00
  25   25   25     H    1   --   3.54810703E+01  1.31630157E+00 -4.99413235E-01  1.30994897E+00
  26   26   26     H    1   --   3.17710355E+01  1.26756659E+00 -2.00963885E-02  1.26360767E+00
  27   27   27     H    1   --   3.58493567E+01  1.35824849E+00  2.35420662E+00  1.35271006E+00
  28   28   28     H    1   --   3.17871314E+01  1.33243447E+00  4.64900591E-01  1.32768687E+00
  29   29   29     H    1   --   3.27278144E+01  1.32572186E+00 -8.13952789E-03  1.32128537E+00
  30   30   30     H    1   --   3.00798775E+01  1.30535324E+00 -2.33783894E-01  1.29867494E+00
  31   31   31     H    1   --   3.31176133E+01  1.29356064E+00 -1.18651864E-01  1.28926098E+00
  32   32   32     H    1   --   3.58074301E+01  1.35746317E+00  4.37702788E-01  1.35129766E+00
  33   33   33     H    1   --   3.55199884E+01  1.36924743E+00 -1.01820087E+01  1.36290078E+00
  34   34   34     H    1   --   3.52254674E+01  1.34118810E+00 -6.53398978E-01  1.33551076E+00
  35   35   35     H    1   --   3.45631495E+01  1.21423422E+00  1.36174570E+00  1.21029446E+00
  36   36   36     H    1   --   4.49279136E+01  1.32663582E+00 -3.64337980E+00  1.32289326E+00
  37   37   37     Ho   67  --   9.74417788E+01  6.14009648E+01  2.13738678E+00  7.12230911E+00
  38   38   38     Ho   67  --   9.94539468E+01  5.94623077E+01  3.15909645E+00  7.07676838E+00
  39   39   39     Ho   67  --   9.88588152E+01  5.95925024E+01 -8.81019054E-03  7.10619593E+00
  40   40   40     Ho   67  --   1.01243686E+02  6.30417955E+01  1.33686397E-01  7.10771330E+00
  41   41   41     Re   75  --   1.03380179E+02  1.03579669E+02  1.56849371E+00  1.23760278E+01
  42   42   42     Re   75  --   9.63578842E+01  7.35695760E+01  2.87870144E+00  1.21824295E+01
  43   43   43     Re   75  --   9.85390743E+01  7.01440042E+01  7.28577602E-01  1.21746607E+01
  44   44   44     Re   75  --   1.07176675E+02  7.39141507E+01 -2.95954921E+00  1.25281549E+01
  45   45   45     Re   75  --   1.02826283E+02  7.03460756E+01  4.34335258E-01  1.24898966E+01
  46   46   46     Re   75  --   1.03241679E+02  7.87550176E+01 -4.74227184E+00  1.23031982E+01
------------------------------------------------------------------------------------------------
  Sum                            2.28837483E+03  7.61523774E+02  5.11235498E-12  1.50000002E+02
```

The error bar is the root of the sum of the squares of the two changes in each element's mean. It covers the settings and the choice between these two functionals, and not the choice of how to divide space.

| Element | First run (e) | Lighter settings (e) | HSE06 (e) | ± |
| --- | --- | --- | --- | --- |
| Ho | +1.891 | +1.891 | +1.897 | 0.006 |
| Re | +0.749 | +0.707 | +0.658 | 0.065 |
| H | -0.335 | -0.328 | -0.320 | 0.010 |

Hirshfeld's rule divides space otherwise. It shares the density at each point among the atoms in proportion to their free, neutral densities, and usually gives smaller charges. Here it was applied to the smooth valence density of the first run.

```
* Integrated atomic properties
# Integrable properties 1 to 4
# Id   cp   ncp   Name  Z   mult     Volume            Pop             Lap          electrons
  1    1    1      H    1   --   2.26546053E+01  1.05374489E+00  5.10630504E-01  1.04037662E+00
  2    2    2      H    1   --   2.67554205E+01  1.06752027E+00  3.09789618E-01  1.05331878E+00
  3    3    3      H    1   --   2.68162042E+01  1.06753091E+00  3.15289307E-01  1.05319825E+00
  4    4    4      H    1   --   2.93487277E+01  1.06462894E+00  2.96600207E-01  1.04935510E+00
  5    5    5      H    1   --   2.33620978E+01  1.10195090E+00  3.47554142E-01  1.07898158E+00
  6    6    6      H    1   --   2.66790744E+01  1.11079398E+00  2.15048250E-01  1.09176424E+00
  7    7    7      H    1   --   2.56608458E+01  1.09071883E+00  3.36402431E-01  1.06911039E+00
  8    8    8      H    1   --   2.54328850E+01  1.07372662E+00  3.64259384E-01  1.05669246E+00
  9    9    9      H    1   --   2.40239466E+01  1.08649046E+00  4.10463105E-01  1.06339221E+00
  10   10   10     H    1   --   2.96891213E+01  1.07094293E+00  3.30781453E-01  1.05472619E+00
  11   11   11     H    1   --   2.36359609E+01  1.06497924E+00  4.17791314E-01  1.04886236E+00
  12   12   12     H    1   --   2.53429390E+01  1.08763931E+00  3.66394694E-01  1.06710309E+00
  13   13   13     H    1   --   2.65487461E+01  1.07390729E+00  3.87562757E-01  1.05535119E+00
  14   14   14     H    1   --   2.54855012E+01  1.09281463E+00  3.39343321E-01  1.07097670E+00
  15   15   15     H    1   --   2.89759203E+01  1.08165925E+00  3.02280712E-01  1.06412989E+00
  16   16   16     H    1   --   2.62958641E+01  1.09784651E+00  3.23032809E-01  1.07621134E+00
  17   17   17     H    1   --   2.52541677E+01  1.07289000E+00  3.66305758E-01  1.05617998E+00
  18   18   18     H    1   --   2.33962007E+01  1.10098089E+00  3.46597469E-01  1.07834651E+00
  19   19   19     H    1   --   2.98321008E+01  1.07145555E+00  2.79282156E-01  1.05652155E+00
  20   20   20     H    1   --   2.70170027E+01  1.08525285E+00  2.75786484E-01  1.06774952E+00
  21   21   21     H    1   --   2.40263641E+01  1.05340126E+00  4.35641612E-01  1.04049919E+00
  22   22   22     H    1   --   2.56170517E+01  1.09159921E+00  3.24744553E-01  1.07001292E+00
  23   23   23     H    1   --   2.17615219E+01  1.06631053E+00  5.03420412E-01  1.04984071E+00
  24   24   24     H    1   --   2.52855722E+01  1.08768509E+00  3.10632658E-01  1.06953944E+00
  25   25   25     H    1   --   2.55388376E+01  1.07979428E+00  3.63777963E-01  1.05933349E+00
  26   26   26     H    1   --   2.41647757E+01  1.06184591E+00  4.40248912E-01  1.04481723E+00
  27   27   27     H    1   --   2.54341006E+01  1.08989853E+00  3.09507162E-01  1.07140202E+00
  28   28   28     H    1   --   2.30384593E+01  1.07720244E+00  4.40434861E-01  1.05878880E+00
  29   29   29     H    1   --   2.38864956E+01  1.07329674E+00  4.12720539E-01  1.05587178E+00
  30   30   30     H    1   --   2.28836348E+01  1.09202665E+00  4.35444629E-01  1.06883938E+00
  31   31   31     H    1   --   2.42578275E+01  1.06416585E+00  4.37813054E-01  1.04671307E+00
  32   32   32     H    1   --   2.55347430E+01  1.09823465E+00  3.24727467E-01  1.07824267E+00
  33   33   33     H    1   --   2.46790617E+01  1.08744321E+00  3.31123261E-01  1.06736497E+00
  34   34   34     H    1   --   2.53179833E+01  1.09117063E+00  3.16269393E-01  1.07200482E+00
  35   35   35     H    1   --   2.66078913E+01  1.05361233E+00  4.19401078E-01  1.03660714E+00
  36   36   36     H    1   --   3.08392278E+01  1.07006163E+00  2.33262044E-01  1.05591238E+00
  37   37   37     Ho   67  --   1.47179661E+02  6.36847278E+01  5.12449089E-01  8.44906118E+00
  38   38   38     Ho   67  --   1.51524820E+02  6.23081398E+01  6.21277412E-01  8.41225743E+00
  39   39   39     Ho   67  --   1.49128506E+02  6.41835383E+01  5.50073110E-01  8.42499540E+00
  40   40   40     Ho   67  --   1.48246062E+02  6.57559038E+01  6.78196315E-01  8.42013479E+00
  41   41   41     Re   75  --   1.29444728E+02  7.21825369E+01 -2.57902914E+00  1.50402884E+01
  42   42   42     Re   75  --   1.28295533E+02  7.16841646E+01 -2.79992590E+00  1.50015696E+01
  43   43   43     Re   75  --   1.29228315E+02  7.05110406E+01 -2.61097371E+00  1.49706661E+01
  44   44   44     Re   75  --   1.29835221E+02  7.10771558E+01 -2.46208601E+00  1.50642649E+01
  45   45   45     Re   75  --   1.25791870E+02  7.03268833E+01 -2.52651043E+00  1.50687431E+01
  46   46   46     Re   75  --   1.28619235E+02  7.39096799E+01 -2.26383622E+00  1.49498812E+01
------------------------------------------------------------------------------------------------
  Sum                            2.28837483E+03  7.24478994E+02  1.07919895E-10  1.62000000E+02
```

critic2 took 12.3 s, reading the grids included, with 16 threads (AMD EPYC).

| Element | Valence | Mean N | Hirshfeld charge (e) | Bader charge (e) |
| --- | --- | --- | --- | --- |
| Ho | 9 | 8.427 | +0.573 | +1.891 |
| Re | 15 | 15.016 | -0.016 | +0.749 |
| H | 1 | 1.061 | -0.061 | -0.335 |

The nominal charges are oxidation states that were assumed with the composition, and not calculated, so they need not be this structure's. Against them the mean Bader charges are Ho +1.89 for +3 (63%), Re +0.75 for +4 (19%) and H -0.34 for -1 (34%).

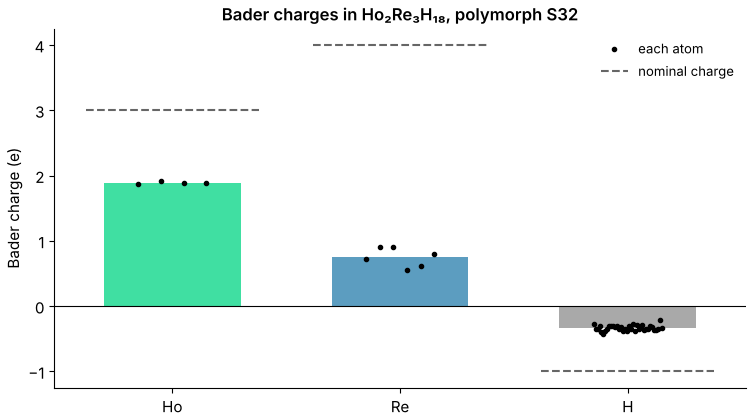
The Bader charge of each atom (dots) and each element's mean (bars), with the assumed nominal charges (dashed).

Neighbours are pairs with no third atom in the sphere that they span, and within 1.2 times either atom's nearest distance, with each distance scaled by the two covalent radii. A contact with under a fifth of the density of the densest one between the same elements is left out, as is one whose line dips twice. Along each pair's straight line the density of all electrons was interpolated, and its least value found. That lies close to the bond critical point of an unbent bond. It is low where closed shells touch, and higher where electrons are shared. Its place divides the distance into two radii.

| Pair | Distance (Å) | In the cell | Least density (e/Å³) | First radius (Å) | Second radius (Å) |
| --- | --- | --- | --- | --- | --- |
| Re4–H30 | 1.631 | 1 | 0.973 | 1.09 | 0.54 |
| Re6–H35 | 1.644 | 1 | 0.980 | 1.12 | 0.53 |
| Re2–H9 | 1.657 | 1 | 0.924 | 1.11 | 0.55 |
| Re1–H12 | 1.663 | 1 | 0.918 | 1.11 | 0.55 |
| Re1–H33 | 1.669 | 1 | 0.896 | 1.10 | 0.57 |
| Re2–H25 | 1.669 | 1 | 0.906 | 1.10 | 0.57 |
| Re1–H24 | 1.675 | 1 | 0.874 | 1.11 | 0.57 |
| Re2–H14 | 1.676 | 1 | 0.875 | 1.11 | 0.57 |
| Re4–H32 | 1.676 | 1 | 0.848 | 1.09 | 0.59 |
| Re5–H18 | 1.676 | 1 | 0.849 | 1.09 | 0.59 |
| Re4–H27 | 1.677 | 1 | 0.862 | 1.11 | 0.57 |
| Re1–H34 | 1.678 | 1 | 0.865 | 1.11 | 0.57 |
| Re5–H5 | 1.678 | 1 | 0.845 | 1.09 | 0.59 |
| Re3–H13 | 1.680 | 1 | 0.889 | 1.13 | 0.55 |
| Re5–H7 | 1.680 | 1 | 0.872 | 1.11 | 0.57 |
| Re2–H4 | 1.681 | 1 | 0.927 | 1.13 | 0.55 |
| Re3–H10 | 1.681 | 1 | 0.898 | 1.13 | 0.55 |
| Re5–H22 | 1.687 | 1 | 0.854 | 1.11 | 0.57 |
| Re2–H16 | 1.689 | 1 | 0.845 | 1.11 | 0.57 |
| Re3–H15 | 1.691 | 1 | 0.873 | 1.12 | 0.57 |
| Re3–H20 | 1.700 | 1 | 0.850 | 1.12 | 0.58 |
| Re2–H36 | 1.702 | 1 | 0.877 | 1.12 | 0.58 |
| Re4–H19 | 1.704 | 1 | 0.818 | 1.12 | 0.58 |
| Re3–H21 | 1.744 | 1 | 0.758 | 1.15 | 0.59 |
| Re3–H1 | 1.749 | 1 | 0.740 | 1.15 | 0.59 |
| Re4–H6 | 1.750 | 1 | 0.717 | 1.14 | 0.61 |
| Re3–H23 | 1.770 | 1 | 0.696 | 1.17 | 0.60 |
| Re3–H11 | 1.771 | 1 | 0.716 | 1.17 | 0.60 |
| Re6–H28 | 1.785 | 1 | 0.646 | 1.16 | 0.62 |
| Re2–H1 | 1.787 | 1 | 0.665 | 1.18 | 0.61 |
| Re2–H23 | 1.791 | 1 | 0.673 | 1.18 | 0.61 |
| Re6–H26 | 1.793 | 1 | 0.644 | 1.17 | 0.63 |
| Re6–H29 | 1.796 | 1 | 0.629 | 1.15 | 0.65 |
| Re6–H31 | 1.803 | 1 | 0.628 | 1.17 | 0.63 |
| Re1–H2 | 1.819 | 1 | 0.627 | 1.18 | 0.64 |
| Re1–H3 | 1.827 | 1 | 0.613 | 1.19 | 0.64 |
| Re5–H17 | 1.843 | 1 | 0.596 | 1.20 | 0.65 |
| Re1–H28 | 1.856 | 1 | 0.570 | 1.21 | 0.65 |
| Re1–H29 | 1.860 | 1 | 0.561 | 1.19 | 0.67 |
| Re5–H31 | 1.860 | 1 | 0.572 | 1.19 | 0.67 |
| Re5–H8 | 1.864 | 1 | 0.569 | 1.19 | 0.67 |
| Re5–H26 | 1.875 | 1 | 0.554 | 1.20 | 0.67 |
| Re6–H8 | 1.878 | 1 | 0.551 | 1.20 | 0.68 |
| Re4–H21 | 1.881 | 1 | 0.516 | 1.20 | 0.68 |
| Re6–H17 | 1.891 | 1 | 0.538 | 1.21 | 0.68 |
| Re4–H11 | 1.895 | 1 | 0.474 | 1.19 | 0.70 |
| Re6–H3 | 1.945 | 1 | 0.484 | 1.24 | 0.70 |
| Re6–H2 | 1.951 | 1 | 0.476 | 1.23 | 0.72 |
| Ho3–H16 | 2.218 | 1 | 0.241 | 1.35 | 0.87 |
| Ho1–H14 | 2.225 | 1 | 0.231 | 1.36 | 0.87 |
| Ho2–H13 | 2.227 | 1 | 0.253 | 1.34 | 0.89 |
| Ho2–H6 | 2.230 | 1 | 0.257 | 1.34 | 0.89 |
| Ho3–H20 | 2.242 | 1 | 0.227 | 1.37 | 0.87 |
| Ho1–H15 | 2.256 | 1 | 0.225 | 1.38 | 0.88 |
| Ho1–H9 | 2.275 | 1 | 0.212 | 1.36 | 0.91 |
| Ho3–H25 | 2.283 | 1 | 0.208 | 1.37 | 0.91 |
| Ho1–H8 | 2.291 | 1 | 0.225 | 1.37 | 0.92 |
| Ho4–H28 | 2.304 | 1 | 0.203 | 1.38 | 0.92 |
| Ho2–H10 | 2.310 | 1 | 0.223 | 1.36 | 0.95 |
| Ho1–H17 | 2.315 | 1 | 0.215 | 1.37 | 0.95 |
| Ho3–H31 | 2.325 | 1 | 0.212 | 1.37 | 0.95 |
| Ho3–H26 | 2.346 | 1 | 0.206 | 1.38 | 0.96 |
| Ho4–H29 | 2.346 | 1 | 0.191 | 1.38 | 0.96 |
| Ho2–H9 | 2.363 | 1 | 0.200 | 1.39 | 0.97 |
| Ho1–H7 | 2.372 | 1 | 0.197 | 1.40 | 0.97 |
| Ho4–H32 | 2.373 | 1 | 0.209 | 1.38 | 1.00 |
| Ho2–H12 | 2.382 | 1 | 0.185 | 1.41 | 0.98 |
| Ho1–H7 | 2.384 | 1 | 0.191 | 1.41 | 0.98 |
| Ho3–H22 | 2.389 | 1 | 0.190 | 1.41 | 0.98 |
| Ho1–H5 | 2.390 | 1 | 0.189 | 1.39 | 1.00 |
| Ho3–H30 | 2.397 | 1 | 0.186 | 1.41 | 0.98 |
| Ho3–H22 | 2.408 | 1 | 0.183 | 1.42 | 0.99 |
| Ho2–H34 | 2.410 | 1 | 0.179 | 1.40 | 1.01 |
| Ho1–H33 | 2.411 | 1 | 0.190 | 1.40 | 1.01 |
| Ho1–H18 | 2.416 | 1 | 0.179 | 1.40 | 1.01 |
| Ho1–H4 | 2.418 | 1 | 0.167 | 1.43 | 0.99 |
| Ho4–H11 | 2.430 | 1 | 0.167 | 1.43 | 1.00 |
| Ho2–H3 | 2.443 | 1 | 0.168 | 1.42 | 1.03 |
| Ho4–H19 | 2.445 | 1 | 0.195 | 1.42 | 1.03 |
| Ho2–H12 | 2.448 | 1 | 0.158 | 1.44 | 1.00 |
| Ho4–H5 | 2.461 | 1 | 0.181 | 1.43 | 1.03 |
| Ho2–H2 | 2.464 | 1 | 0.155 | 1.43 | 1.03 |
| Ho4–H18 | 2.477 | 1 | 0.176 | 1.44 | 1.04 |
| Ho3–H18 | 2.479 | 1 | 0.160 | 1.44 | 1.04 |
| Ho3–H5 | 2.493 | 1 | 0.158 | 1.45 | 1.05 |
| Ho4–H30 | 2.494 | 1 | 0.170 | 1.45 | 1.05 |
| Ho3–H36 | 2.496 | 1 | 0.146 | 1.45 | 1.05 |
| Ho3–H35 | 2.502 | 1 | 0.165 | 1.45 | 1.05 |
| Ho3–H27 | 2.512 | 1 | 0.165 | 1.43 | 1.08 |
| Ho2–H24 | 2.517 | 1 | 0.145 | 1.46 | 1.06 |
| Ho1–H34 | 2.526 | 1 | 0.169 | 1.44 | 1.09 |
| Ho4–H30 | 2.532 | 1 | 0.164 | 1.44 | 1.09 |
| Ho2–H14 | 2.533 | 1 | 0.158 | 1.47 | 1.06 |
| Ho1–H24 | 2.538 | 1 | 0.167 | 1.45 | 1.09 |
| Ho4–H27 | 2.538 | 1 | 0.161 | 1.45 | 1.09 |
| Ho2–H25 | 2.547 | 1 | 0.157 | 1.45 | 1.10 |
| Ho2–H16 | 2.549 | 1 | 0.153 | 1.45 | 1.10 |
| Ho4–H35 | 2.572 | 1 | 0.139 | 1.49 | 1.08 |
| Ho4–H33 | 2.619 | 1 | 0.118 | 1.52 | 1.10 |
| Ho4–H33 | 2.641 | 1 | 0.116 | 1.51 | 1.14 |
| Ho1–H23 | 2.651 | 1 | 0.110 | 1.51 | 1.14 |
| Ho2–H32 | 2.662 | 1 | 0.113 | 1.52 | 1.14 |
| Ho2–H6 | 2.666 | 1 | 0.107 | 1.52 | 1.15 |
| Ho4–H22 | 2.740 | 1 | 0.128 | 1.53 | 1.21 |
| Ho4–H19 | 2.755 | 1 | 0.135 | 1.52 | 1.24 |

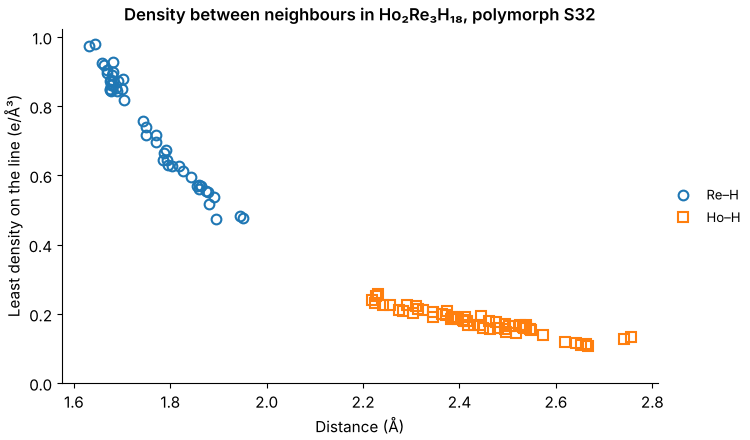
The least electron density on the straight line between each pair of neighbours, against their distance.

This is the density in e/Å³ along the densest contact of each pair of elements, against the share of the way from the first atom to the second.

| Share | Re–H, 1.64 Å | Ho–H, 2.23 Å |
| --- | --- | --- |
| 0.15 | 183 | 59.3 |
| 0.20 | 60.3 | 17.1 |
| 0.25 | 22.8 | 7.29 |
| 0.30 | 11.7 | 3.93 |
| 0.35 | 6.92 | 2.17 |
| 0.40 | 4.25 | 1.19 |
| 0.45 | 2.69 | 0.66 |
| 0.50 | 1.8 | 0.401 |
| 0.55 | 1.32 | 0.288 |
| 0.60 | 1.08 | 0.257 |
| 0.65 | 0.991 | 0.277 |
| 0.70 | 0.99 | 0.335 |
| 0.75 | 1.06 | 0.438 |
| 0.80 | 1.2 | 0.607 |
| 0.85 | 1.41 | 0.868 |

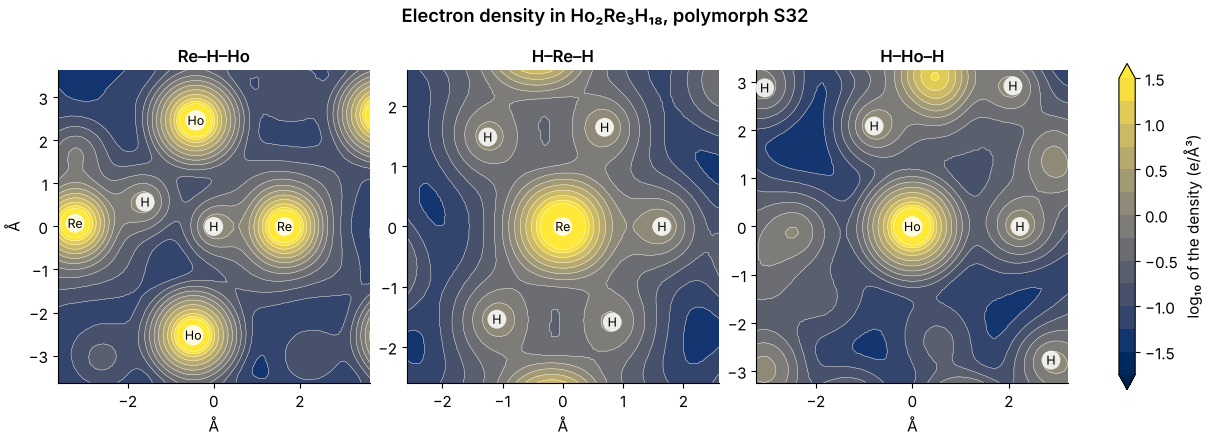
The density of all electrons in planes through Re–H–Ho, H–Re–H and H–Ho–H, with contours a quarter of a decade apart. Atoms within 0.35 Å of a plane are labelled.

The electron localisation function, ELF, is near 1 where electrons pair, 0.5 in a uniform gas, and near 0 between closed shells. It was found from the smooth valence orbitals on a grid of 28×50×60 points, so it is only qualitative near a nucleus, and means nothing inside the cores. These are its values along the same lines.

| Share | Re–H | Ho–H |
| --- | --- | --- |
| 0.25 | 0.83 | 0.22 |
| 0.30 | 0.81 | 0.33 |
| 0.35 | 0.75 | 0.39 |
| 0.40 | 0.65 | 0.36 |
| 0.45 | 0.53 | 0.29 |
| 0.50 | 0.42 | 0.21 |
| 0.55 | 0.38 | 0.17 |
| 0.60 | 0.44 | 0.24 |
| 0.65 | 0.57 | 0.49 |
| 0.70 | 0.74 | 0.79 |
| 0.75 | 0.88 | 0.94 |

| Pair | Mean ELF where the density is least |
| --- | --- |
| Re–H | 0.50 |
| Ho–H | 0.15 |

Its maxima above 0.6 that lie over 0.45 Å from every nucleus mark bonding pairs, lone pairs, or the closed outer shell of an anion or a cation. One this close to a heavy atom can lie inside its core. In a void with almost no density the function is unreliable. Those over 0.5 Å beyond the nearest atom's covalent radius aren't listed. This is the highest beside each site.

| Nearest site | ELF | Fractional position | Distance (Å) | Next nearest | Its distance (Å) |
| --- | --- | --- | --- | --- | --- |
| Re1 | 0.85 | 0.857 0.560 0.567 | 0.48 | H24 | 1.43 |
| Re2 | 0.84 | 0.500 0.160 0.883 | 0.47 | H14 | 1.46 |

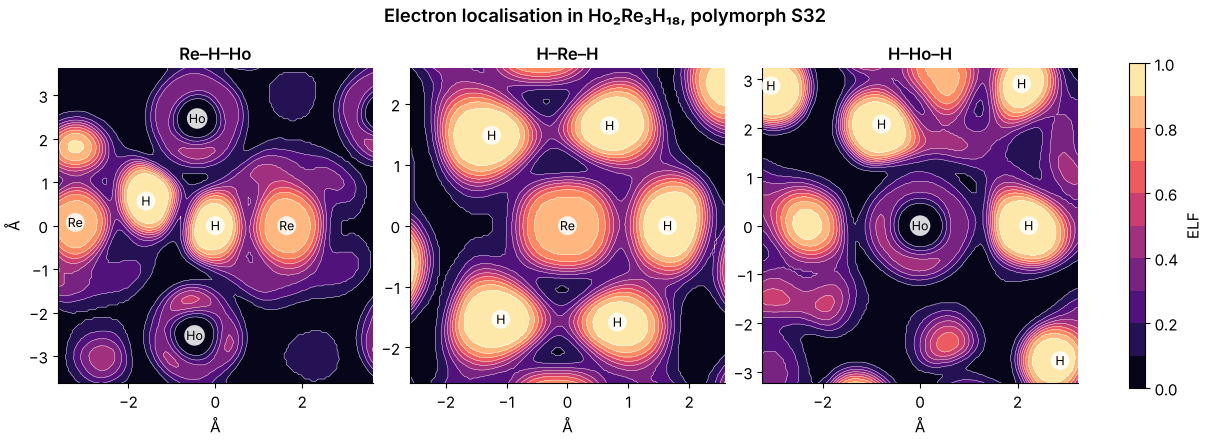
The electron localisation function of the valence electrons in planes through Re–H–Ho, H–Re–H and H–Ho–H. Atoms within 0.35 Å of a plane are labelled, and values inside their cores mean nothing. Any specks or ragged edges where the density is low are numerical noise.

VASP averages an electron's electrostatic energy in the smooth density over a small sphere round each nucleus. Between atoms of one element, a lower energy tends to bind the core electrons more tightly. It isn't a core level, which also feels exchange and correlation, and the true shape of the atom's own shells inside its sphere. So calculated core levels can split by more or less. These are VASP's values in eV, with the atoms in order of atomic number.

```
 average (electrostatic) potential at core
       1 -32.3653       2 -32.0800       3 -32.0849       4 -31.8572       5 -32.4786
       6 -31.5640       7 -32.4144       8 -32.3597       9 -32.7215      10 -31.7443
      11 -32.4642      12 -32.4372      13 -32.2333      14 -32.3868      15 -31.9173
      16 -32.2139      17 -32.3600      18 -32.4432      19 -31.4265      20 -32.0204
      21 -32.1929      22 -32.4349      23 -32.7100      24 -31.9217      25 -32.4490
      26 -32.6643      27 -31.8768      28 -32.6519      29 -32.5435      30 -32.6600
      31 -32.6859      32 -31.8352      33 -32.3627      34 -31.9988      35 -32.6557
      36 -31.6259      37 -37.2383      38 -37.3798      39 -37.3860      40 -37.2928
      41 -99.4902      42 -99.8044      43 -99.7048      44 -99.2042      45 -99.5795
      46 -99.6610
```

| Site | Energy at the core (eV) | Below the element's mean (eV) | Madelung potential of the Bader charges (V) | Of the nominal charges (V) |
| --- | --- | --- | --- | --- |
| Ho1 | -37.238 | -0.09 | -15.75 | -28.74 |
| Ho2 | -37.380 | +0.06 | -16.42 | -30.17 |
| Ho3 | -37.386 | +0.06 | -15.70 | -29.22 |
| Ho4 | -37.293 | -0.03 | -15.20 | -26.23 |
| Re1 | -99.490 | -0.08 | -10.77 | -43.71 |
| Re2 | -99.804 | +0.23 | -12.21 | -49.65 |
| Re3 | -99.705 | +0.13 | -13.18 | -48.13 |
| Re4 | -99.204 | -0.37 | -8.58 | -43.51 |
| Re5 | -99.579 | +0.01 | -8.65 | -39.96 |
| Re6 | -99.661 | +0.09 | -11.93 | -42.07 |
| H1 | -32.365 | +0.12 | +0.55 | +10.60 |
| H2 | -32.080 | -0.17 | +1.80 | +14.14 |
| H3 | -32.085 | -0.16 | +1.83 | +14.19 |
| H4 | -31.857 | -0.39 | +2.44 | +8.60 |
| H5 | -32.479 | +0.23 | +6.40 | +17.63 |
| H6 | -31.564 | -0.68 | +4.28 | +10.22 |
| H7 | -32.414 | +0.17 | +5.33 | +15.20 |
| H8 | -32.360 | +0.11 | +2.61 | +16.72 |
| H9 | -32.721 | +0.48 | +4.72 | +9.54 |
| H10 | -31.744 | -0.50 | +2.00 | +10.18 |
| H11 | -32.464 | +0.22 | +1.88 | +12.29 |
| H12 | -32.437 | +0.19 | +3.68 | +10.70 |
| H13 | -32.233 | -0.01 | +2.19 | +10.99 |
| H14 | -32.387 | +0.14 | +5.06 | +10.05 |
| H15 | -31.917 | -0.33 | +2.29 | +8.95 |
| H16 | -32.214 | -0.03 | +5.26 | +10.31 |
| H17 | -32.360 | +0.11 | +2.55 | +16.61 |
| H18 | -32.443 | +0.20 | +6.19 | +17.57 |
| H19 | -31.427 | -0.82 | +1.61 | +8.94 |
| H20 | -32.020 | -0.23 | +2.47 | +6.67 |
| H21 | -32.193 | -0.05 | +0.64 | +11.12 |
| H22 | -32.435 | +0.19 | +5.63 | +15.15 |
| H23 | -32.710 | +0.46 | +3.21 | +12.47 |
| H24 | -31.922 | -0.32 | +4.45 | +12.90 |
| H25 | -32.449 | +0.20 | +4.26 | +8.83 |
| H26 | -32.664 | +0.42 | +2.07 | +15.21 |
| H27 | -31.877 | -0.37 | +4.53 | +13.04 |
| H28 | -32.652 | +0.41 | +2.72 | +15.63 |
| H29 | -32.544 | +0.30 | +2.53 | +15.46 |
| H30 | -32.660 | +0.41 | +4.71 | +15.25 |
| H31 | -32.686 | +0.44 | +2.38 | +15.55 |
| H32 | -31.835 | -0.41 | +5.20 | +14.82 |
| H33 | -32.363 | +0.12 | +4.98 | +14.44 |
| H34 | -31.999 | -0.25 | +4.58 | +13.05 |
| H35 | -32.656 | +0.41 | +0.65 | +8.25 |
| H36 | -31.626 | -0.62 | +2.60 | +7.51 |

The Madelung potentials are Ewald sums over point charges at the other nuclei. A higher one binds electrons more tightly, but it leaves out the atom's own charge and the shapes of its neighbours, so it need not follow small shifts. Their energy, E = ½ Σ qV, is -2.30 eV per atom with the Bader charges and -20.22 with the nominal ones.

## Inelastic neutron scattering of polymorph S32

The phonons here are calculated in the learned interatomic potential that was used for the structure search.

A neutron that creates a phonon loses that phonon's energy, so the scattering at each momentum transfer Q maps the spectrum. For one mode of angular frequency ω and eigenvector e, the strength is |Σ b·exp(−Q·U·Q/2)·(Q·e)/√m|²·(n + 1)·ħ/(2ω). Σ runs over the primitive cell's N atoms, b is the natural element's coherent scattering length in pymatgen's table, U the atom's mean square displacement, m its mass and n the mode's occupation. The dynamical matrix is taken at Q with the atoms' positions in its phases, so e already holds the phase factor through which the atoms interfere. S(Q, E) is the sum of the strengths in an energy bin, averaged over the directions of Q, and divided by N and by the bin's width. Modes under 0.1 THz are left out.

### Polymorph S32

The phonons are the learned potential's, from a supercell of 736 atoms. In each of 40 shells of Q, 0.25 1/Å thick, 100 vectors were drawn at random. The table gives S(Q, E) in thousandths of fm² per meV and atom, averaged over ranges of Q in 1/Å. Empty rows are skipped. Below the optical modes the scattering comes from few of the vectors, and is the least sure. Warming fills the low modes, but its thermal factor also weakens every one-phonon line, so the warm spectrum can lie under the cold one at high energies.

| Energy (meV) | 20 K, Q 0 to 2 | 20 K, Q 2 to 4 | 20 K, Q 4 to 6 | 20 K, Q 6 to 8 | 20 K, Q 8 to 10 | 300 K, Q 2 to 10 |
| --- | --- | --- | --- | --- | --- | --- |
| 0.0 to 2.6 | 0.5 | 22.3 | 30.8 | 66.4 | 73.1 | 214.0 |
| 2.6 to 5.2 | 1.0 | 14.3 | 28.6 | 54.1 | 57.2 | 143.1 |
| 5.2 to 7.8 | 1.8 | 17.7 | 39.1 | 68.3 | 94.3 | 148.6 |
| 7.8 to 10.4 | 2.4 | 19.8 | 44.1 | 81.9 | 110.6 | 140.2 |
| 10.4 to 12.9 | 2.4 | 20.5 | 42.7 | 83.6 | 105.6 | 118.2 |
| 12.9 to 15.5 | 1.5 | 16.0 | 30.3 | 57.6 | 80.3 | 75.6 |
| 15.5 to 18.1 | 1.0 | 10.5 | 18.6 | 35.1 | 49.0 | 42.7 |
| 18.1 to 20.7 | 0.8 | 9.2 | 16.2 | 30.4 | 40.4 | 32.8 |
| 20.7 to 23.3 | 0.3 | 2.2 | 4.4 | 8.5 | 11.8 | 8.5 |
| 23.3 to 25.9 | 0.1 | 0.5 | 1.1 | 2.1 | 2.9 | 2.2 |
| 25.9 to 28.5 | 0.2 | 14.6 | 17.1 | 22.0 | 14.9 | 8.3 |
| 28.5 to 31.1 | 0.1 | 3.7 | 6.1 | 6.2 | 4.0 | 2.3 |
| 31.1 to 33.6 | 0.1 | 5.1 | 8.3 | 12.0 | 8.7 | 4.8 |
| 33.6 to 36.2 | 0.2 | 9.1 | 12.0 | 18.4 | 11.4 | 6.9 |
| 36.2 to 38.8 | 0.0 | 2.9 | 4.3 | 6.2 | 4.2 | 2.4 |
| 38.8 to 41.4 | 0.1 | 7.3 | 11.5 | 17.6 | 9.8 | 8.8 |
| 41.4 to 44.0 | 0.6 | 20.6 | 27.0 | 37.5 | 28.3 | 20.6 |
| 44.0 to 46.6 | 0.1 | 3.4 | 4.5 | 6.9 | 4.1 | 3.4 |
| 46.6 to 49.2 | 0.6 | 13.6 | 18.9 | 24.4 | 17.3 | 12.7 |
| 49.2 to 51.8 | 0.0 | 0.5 | 0.4 | 0.4 | 0.3 | 0.3 |
| 51.8 to 54.3 | 0.5 | 11.0 | 17.4 | 21.7 | 16.7 | 11.0 |
| 54.3 to 56.9 | 0.9 | 17.0 | 23.8 | 31.4 | 25.2 | 16.2 |
| 56.9 to 59.5 | 0.7 | 12.4 | 20.0 | 23.1 | 18.6 | 12.4 |
| 59.5 to 62.1 | 1.0 | 14.0 | 24.0 | 27.4 | 23.9 | 14.4 |
| 62.1 to 64.7 | 0.9 | 13.8 | 22.0 | 26.8 | 19.9 | 13.7 |
| 64.7 to 67.3 | 0.8 | 14.8 | 25.0 | 30.3 | 23.4 | 16.0 |
| 67.3 to 69.9 | 1.1 | 18.0 | 28.6 | 36.5 | 28.7 | 19.3 |
| 69.9 to 72.5 | 0.8 | 15.3 | 25.4 | 32.8 | 25.4 | 15.9 |
| 72.5 to 75.1 | 1.0 | 15.7 | 27.8 | 37.2 | 27.9 | 18.8 |
| 75.1 to 77.6 | 1.1 | 14.8 | 24.9 | 29.1 | 23.6 | 13.5 |
| 77.6 to 80.2 | 0.6 | 7.0 | 14.0 | 16.5 | 12.4 | 8.5 |
| 80.2 to 82.8 | 1.2 | 10.6 | 18.0 | 22.4 | 18.8 | 10.9 |
| 82.8 to 85.4 | 2.2 | 16.5 | 31.8 | 36.3 | 30.0 | 18.6 |
| 85.4 to 88.0 | 1.3 | 8.5 | 15.1 | 17.1 | 13.7 | 7.7 |
| 88.0 to 90.6 | 1.2 | 9.9 | 19.1 | 20.1 | 18.2 | 10.7 |
| 90.6 to 93.2 | 1.4 | 10.1 | 17.6 | 23.2 | 17.2 | 11.2 |
| 93.2 to 95.8 | 2.5 | 11.3 | 22.8 | 24.3 | 21.6 | 12.5 |
| 95.8 to 98.3 | 2.4 | 10.9 | 22.3 | 27.3 | 22.1 | 15.6 |
| 98.3 to 100.9 | 2.0 | 8.7 | 17.5 | 19.0 | 15.9 | 9.9 |
| 100.9 to 103.5 | 2.5 | 9.7 | 20.5 | 22.5 | 17.9 | 11.8 |
| 103.5 to 106.1 | 2.3 | 9.5 | 19.5 | 21.2 | 18.8 | 10.7 |
| 106.1 to 108.7 | 4.0 | 20.5 | 38.8 | 43.4 | 38.0 | 22.1 |
| 108.7 to 111.3 | 3.1 | 13.6 | 27.4 | 32.3 | 25.7 | 15.0 |
| 111.3 to 113.9 | 2.1 | 6.5 | 14.3 | 15.1 | 12.6 | 7.7 |
| 113.9 to 116.5 | 3.4 | 16.3 | 33.4 | 36.1 | 33.4 | 18.5 |
| 116.5 to 119.0 | 3.6 | 12.7 | 29.1 | 28.7 | 27.0 | 14.5 |
| 119.0 to 121.6 | 0.7 | 2.9 | 5.9 | 7.4 | 6.4 | 4.2 |
| 121.6 to 124.2 | 1.6 | 6.7 | 14.5 | 14.9 | 14.1 | 9.4 |
| 124.2 to 126.8 | 2.1 | 7.3 | 16.2 | 17.2 | 15.7 | 8.4 |
| 126.8 to 129.4 | 1.2 | 4.7 | 10.1 | 10.3 | 9.4 | 5.5 |
| 129.4 to 132.0 | 2.4 | 6.9 | 15.5 | 16.2 | 15.7 | 8.6 |
| 132.0 to 134.6 | 3.6 | 11.3 | 27.4 | 26.4 | 25.8 | 14.4 |
| 134.6 to 137.2 | 0.0 | 0.2 | 0.4 | 0.3 | 0.3 | 0.2 |
| 137.2 to 139.8 | 0.8 | 4.2 | 9.2 | 13.3 | 11.2 | 7.7 |
| 139.8 to 142.3 | 0.1 | 0.8 | 1.5 | 1.8 | 1.8 | 1.2 |
| 142.3 to 144.9 | 2.0 | 7.6 | 16.0 | 19.5 | 16.6 | 9.2 |
| 144.9 to 147.5 | 1.2 | 4.2 | 8.9 | 10.3 | 9.5 | 5.0 |
| 152.7 to 155.3 | 1.1 | 8.2 | 16.0 | 22.3 | 20.0 | 11.4 |
| 155.3 to 157.9 | 0.9 | 4.1 | 8.4 | 11.2 | 10.6 | 5.0 |
| 157.9 to 160.5 | 0.0 | 0.3 | 0.4 | 0.6 | 0.7 | 0.4 |
| 160.5 to 163.0 | 1.9 | 9.3 | 19.0 | 25.6 | 24.9 | 14.4 |
| 163.0 to 165.6 | 0.4 | 2.4 | 4.9 | 5.8 | 6.9 | 4.0 |
| 165.6 to 168.2 | 0.7 | 3.8 | 8.0 | 11.5 | 10.5 | 6.7 |
| 168.2 to 170.8 | 0.7 | 3.7 | 7.4 | 10.6 | 10.9 | 6.4 |
| 170.8 to 173.4 | 0.7 | 2.8 | 7.0 | 8.6 | 8.7 | 5.5 |
| 173.4 to 176.0 | 0.1 | 0.7 | 1.2 | 2.0 | 2.6 | 1.3 |
| 176.0 to 178.6 | 0.9 | 3.5 | 7.7 | 10.0 | 10.2 | 6.3 |
| 178.6 to 181.2 | 0.1 | 0.7 | 1.7 | 1.9 | 2.4 | 1.4 |
| 181.2 to 183.7 | 0.4 | 2.7 | 5.7 | 7.5 | 8.2 | 4.9 |
| 183.7 to 186.3 | 0.7 | 4.5 | 10.4 | 12.8 | 14.2 | 8.6 |
| 186.3 to 188.9 | 0.3 | 2.0 | 4.6 | 5.6 | 6.1 | 3.8 |
| 194.1 to 196.7 | 0.7 | 3.4 | 7.6 | 8.9 | 10.2 | 6.1 |
| 199.3 to 201.9 | 0.8 | 4.9 | 10.5 | 13.9 | 14.4 | 7.7 |
| 201.9 to 204.5 | 0.2 | 1.5 | 2.8 | 3.5 | 3.8 | 1.6 |
| 207.0 to 209.6 | 0.4 | 3.2 | 6.3 | 7.5 | 8.4 | 3.4 |
| 209.6 to 212.2 | 0.5 | 3.0 | 6.0 | 7.8 | 7.4 | 3.1 |
| 214.8 to 217.4 | 0.4 | 2.9 | 6.5 | 8.4 | 7.8 | 4.1 |
| 225.2 to 227.7 | 0.4 | 2.6 | 5.6 | 7.9 | 8.1 | 3.8 |
| 235.5 to 238.1 | 0.3 | 2.5 | 5.4 | 7.8 | 8.4 | 4.0 |
| 238.1 to 240.7 | 0.5 | 2.3 | 5.2 | 6.7 | 6.3 | 2.4 |
| 240.7 to 243.3 | 0.8 | 5.3 | 10.7 | 14.7 | 14.2 | 6.4 |
| 243.3 to 245.9 | 0.8 | 5.7 | 11.3 | 15.4 | 15.2 | 7.1 |
| 245.9 to 248.4 | 0.5 | 3.7 | 7.8 | 11.3 | 10.6 | 5.8 |
| 248.4 to 251.0 | 0.5 | 3.3 | 7.4 | 9.8 | 9.8 | 5.5 |
| 251.0 to 253.6 | 1.3 | 10.3 | 20.6 | 30.3 | 30.3 | 15.6 |
| 253.6 to 256.2 | 1.3 | 6.2 | 12.3 | 17.2 | 17.4 | 8.8 |
| 256.2 to 258.8 | 2.5 | 11.1 | 24.6 | 31.8 | 33.1 | 17.7 |
| 258.8 to 261.4 | 0.1 | 0.5 | 1.1 | 1.5 | 1.8 | 0.8 |
| 261.4 to 264.0 | 0.3 | 1.9 | 4.3 | 5.1 | 5.9 | 2.7 |
| 264.0 to 266.6 | 0.4 | 2.2 | 5.1 | 6.9 | 7.5 | 3.4 |
| 269.2 to 271.7 | 0.6 | 2.2 | 5.3 | 6.1 | 7.9 | 3.7 |

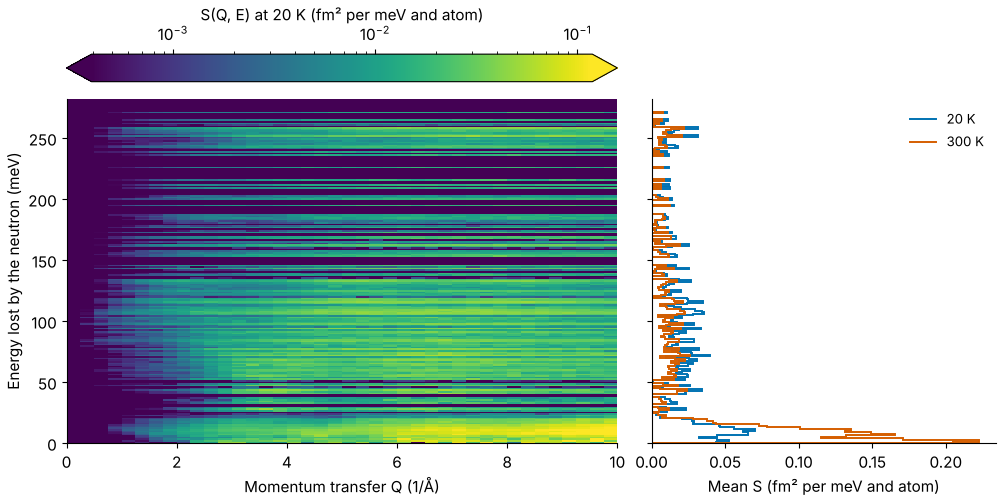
The coherent one-phonon scattering by a powder of S32 at 20 K (left, on a logarithmic scale), and its mean over Q from 2 to 10 1/Å at two temperatures (right). The speckle comes from sampling 100 vectors in each shell of Q.

These are the peaks of the mean spectrum at 20 K. A peak is a bin, 1.29 meV wide, that stands over three combined standard errors above the dip between it and any higher one. The search starts after the first bin that lies wholly above 0.1 THz, and at most the ten highest are listed.

| Energy (meV) | THz | S (fm² per meV and atom) | Standard error of S over ten batches of directions |
| --- | --- | --- | --- |
| 11.0 | 2.66 | 0.0702 | ±0.0008 |
| 43.3 | 10.48 | 0.0340 | ±0.0009 |
| 67.9 | 16.43 | 0.0308 | ±0.0008 |
| 71.8 | 17.37 | 0.0395 | ±0.0009 |
| 77.0 | 18.62 | 0.0324 | ±0.0005 |
| 93.8 | 22.68 | 0.0333 | ±0.0005 |
| 106.8 | 25.81 | 0.0359 | ±0.0005 |
| 115.8 | 28.00 | 0.0352 | ±0.0004 |
| 251.7 | 60.86 | 0.0316 | ±0.0003 |
| 258.2 | 62.42 | 0.0315 | ±0.0002 |

### Limits

As a test, six supercells were drawn from the harmonic phonons' own distribution of displacements, with zero-point motion. This is the rms force that the harmonic constants miss in them, as a share of the whole, at the first of 100, 300 and 600 K where it passes 40%. A large share need not shift an element's mean frequency much.

| T (K) | All atoms of S32 | H | Ho | Re |
| --- | --- | --- | --- | --- |
| 100 | 38% | 37% | 48% | 40% |
| 300 | 41% | 40% | 56% | 41% |

The bars cover the sampling alone. Incoherent scattering, absorption, scattering by several phonons and the modes' widths are left out, as is which Q and E an instrument can reach. With the force constants interpolated between the supercell's own wave vectors, S32 has imaginary modes down to 0.82i THz, which are left out of any sum that meets them. At q = (1/2, 0, 0) in the conventional cell's reciprocal axes, interpolation gives 0.79i THz, and a supercell that holds that wave vector gives 0.81i THz. So the structure may distort when cold, and values that hang on the lowest modes are unsure. In S32 41% of the rms force at 300 K isn't harmonic, so its values at that temperature and above are rough. For Ho in S32 48% of the rms force isn't harmonic at 100 K, so that element's motion is rough from there. No separate long-range electric term is added to the phonons, so the splitting of longitudinal from transverse optical modes is missing at Γ and rough near it. Ordinary hydrogen scatters mostly incoherently, so a measured spectrum would follow its own motion instead.

## Powder patterns and thermal motion of polymorph S32

DFT here is VASP in r²SCAN+rVV10.

The phonons here are calculated in the learned interatomic potential that was used for the structure search.

A powder pattern is how a laboratory would recognise the phase. The lines' places follow from the cell by Bragg's law, λ = 2d sin θ, and their strengths from the structure factor F = Σ f·exp(−2π² g·U·g)·exp(2πi g·r), summed over the atoms. Here g is the reciprocal vector of length 1/d, r an atom's place, U its tensor of mean square displacements, and f its scattering strength. For X-rays f starts at the atomic number and falls with sin θ/λ, and for neutrons it's a fixed length, which doesn't grow with the atomic number. Both come from standard tables for neutral, natural atoms. The wavelength is set to λ = 1.5406 Å (copper Kα₁) throughout.

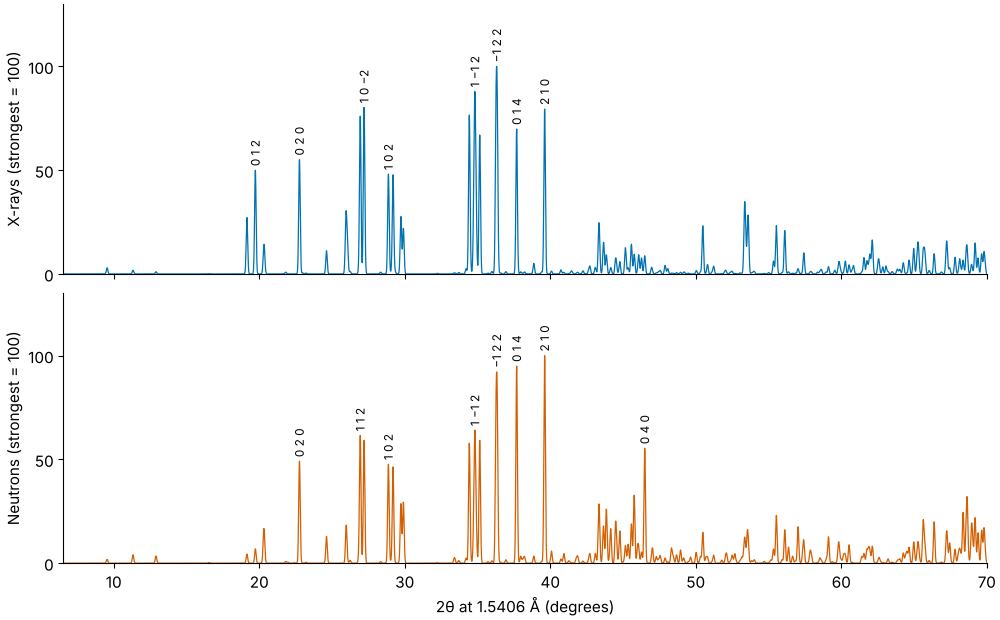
The calculated powder pattern of S32, for X-rays (top) and neutrons (bottom). Lines are given a full width of 0.12°, and some strong peaks are labelled, in the conventional cell of S32, by the reflection that adds the most at their top.

### Polymorph S32

DFT's static cell, in P1, has a = 4.547, b = 8.363 and c = 9.553 Å, with α = 76.2°, β = 89.4° and γ = 74.3°. No thermal expansion could be calculated for it, so that cell is used, and a warm sample's lines would shift.

#### Thermal motion

An atom of mass m has U = Σ E·e·e*/(m·ω²), averaged over the mesh's wave vectors and summed over the branches, where E is a mode's energy with its zero-point part and e the atom's part of its eigenvector. These come from the learned potential's harmonic phonons, on a mesh of 12×6×6. A finite mesh misses a little of the longest waves' motion. At 300 K the distinct sites have the following, in Å², with B = 8π²U for the mean.

| Element and Wyckoff letter | x | y | z | Least U | Middle | Greatest | Mean U | B |
| --- | --- | --- | --- | --- | --- | --- | --- | --- |
| H a | 0.5636 | 0.9616 | 0.9160 | 0.0125 | 0.0205 | 0.0875 | 0.0402 | 3.17 |
| H a | 0.5055 | 0.7670 | 0.5955 | 0.0156 | 0.0232 | 0.0314 | 0.0234 | 1.85 |
| H a | 0.0108 | 0.7718 | 0.5936 | 0.0161 | 0.0236 | 0.0296 | 0.0231 | 1.82 |
| H a | 0.6535 | 0.1047 | 0.7330 | 0.0141 | 0.0291 | 0.1114 | 0.0516 | 4.07 |
| H a | 0.7935 | 0.3014 | 0.3618 | 0.0113 | 0.0293 | 0.0350 | 0.0252 | 1.99 |
| H a | 0.8949 | 0.5612 | 0.8918 | 0.0152 | 0.0296 | 0.0486 | 0.0311 | 2.46 |
| H a | 0.5100 | 0.2697 | 0.5268 | 0.0133 | 0.0246 | 0.0605 | 0.0328 | 2.59 |
| H a | 0.8807 | 0.0225 | 0.5189 | 0.0172 | 0.0185 | 0.0257 | 0.0205 | 1.62 |
| H a | 0.7128 | 0.3224 | 0.7669 | 0.0125 | 0.0231 | 0.0992 | 0.0449 | 3.55 |
| H a | 0.0148 | 0.8219 | 0.8265 | 0.0146 | 0.0245 | 0.5941 | 0.2110 | 16.66 |
| H a | 0.4821 | 0.7672 | 0.0732 | 0.0170 | 0.0273 | 0.0797 | 0.0413 | 3.26 |
| H a | 0.8654 | 0.5395 | 0.7204 | 0.0138 | 0.0304 | 0.0672 | 0.0372 | 2.93 |
| H a | 0.5184 | 0.7671 | 0.8597 | 0.0185 | 0.0247 | 0.0655 | 0.0362 | 2.86 |
| H a | 0.2845 | 0.2846 | 0.7705 | 0.0124 | 0.0315 | 0.0935 | 0.0458 | 3.62 |
| H a | 0.2542 | 0.9675 | 0.7451 | 0.0181 | 0.0334 | 0.2861 | 0.1125 | 8.88 |
| H a | 0.2878 | 0.2889 | 0.9559 | 0.0124 | 0.0339 | 0.0755 | 0.0406 | 3.21 |
| H a | 0.3957 | 0.0234 | 0.5195 | 0.0158 | 0.0192 | 0.0268 | 0.0206 | 1.63 |
| H a | 0.2059 | 0.3013 | 0.3602 | 0.0114 | 0.0291 | 0.0357 | 0.0254 | 2.01 |
| H a | 0.8416 | 0.7118 | 0.1969 | 0.0147 | 0.0313 | 0.1310 | 0.0590 | 4.66 |
| H a | 0.2020 | 0.9607 | 0.0811 | 0.0188 | 0.0317 | 0.0933 | 0.0480 | 3.79 |
| H a | 0.9721 | 0.8170 | 0.0395 | 0.0142 | 0.0258 | 0.3179 | 0.1193 | 9.42 |
| H a | 0.5271 | 0.2566 | 0.2105 | 0.0138 | 0.0248 | 0.0410 | 0.0265 | 2.09 |
| H a | 0.9995 | 0.1110 | 0.8819 | 0.0136 | 0.0196 | 0.1588 | 0.0640 | 5.05 |
| H a | 0.5918 | 0.4984 | 0.5739 | 0.0118 | 0.0350 | 0.0510 | 0.0326 | 2.57 |
| H a | 0.7336 | 0.3098 | 0.9489 | 0.0124 | 0.0252 | 0.0936 | 0.0437 | 3.45 |
| H a | 0.8646 | 0.0098 | 0.3234 | 0.0152 | 0.0201 | 0.0344 | 0.0232 | 1.83 |
| H a | 0.6388 | 0.4810 | 0.0658 | 0.0128 | 0.0307 | 0.0432 | 0.0289 | 2.28 |
| H a | 0.0257 | 0.7394 | 0.3977 | 0.0141 | 0.0185 | 0.0454 | 0.0260 | 2.05 |
| H a | 0.5463 | 0.7482 | 0.3933 | 0.0145 | 0.0185 | 0.0355 | 0.0228 | 1.80 |
| H a | 0.9153 | 0.4747 | 0.2176 | 0.0124 | 0.0345 | 0.0573 | 0.0348 | 2.74 |
| H a | 0.4262 | 0.0131 | 0.3211 | 0.0152 | 0.0185 | 0.0324 | 0.0220 | 1.74 |
| H a | 0.2284 | 0.4910 | 0.0741 | 0.0123 | 0.0381 | 0.0434 | 0.0313 | 2.47 |
| H a | 0.9064 | 0.4990 | 0.4236 | 0.0135 | 0.0306 | 0.0501 | 0.0314 | 2.48 |
| H a | 0.1961 | 0.4955 | 0.5828 | 0.0121 | 0.0331 | 0.0526 | 0.0326 | 2.58 |
| H a | 0.2015 | 0.8898 | 0.2638 | 0.0171 | 0.0298 | 0.0462 | 0.0311 | 2.45 |
| H a | 0.6577 | 0.0890 | 0.0644 | 0.0158 | 0.0291 | 0.0478 | 0.0309 | 2.44 |
| Ho a | 0.0281 | 0.2275 | 0.5999 | 0.0065 | 0.0067 | 0.0109 | 0.0080 | 0.63 |
| Ho a | 0.3411 | 0.5697 | 0.7957 | 0.0065 | 0.0103 | 0.0160 | 0.0109 | 0.86 |
| Ho a | 0.0516 | 0.2053 | 0.1529 | 0.0076 | 0.0083 | 0.0094 | 0.0084 | 0.67 |
| Ho a | 0.3734 | 0.5657 | 0.2826 | 0.0075 | 0.0094 | 0.0117 | 0.0095 | 0.75 |
| Re a | 0.8356 | 0.6198 | 0.5426 | 0.0038 | 0.0044 | 0.0073 | 0.0052 | 0.41 |
| Re a | 0.5908 | 0.1764 | 0.8837 | 0.0042 | 0.0050 | 0.0086 | 0.0060 | 0.47 |
| Re a | 0.2284 | 0.8959 | 0.9247 | 0.0041 | 0.0046 | 0.0391 | 0.0160 | 1.26 |
| Re a | 0.8645 | 0.6111 | 0.0602 | 0.0043 | 0.0048 | 0.0071 | 0.0054 | 0.43 |
| Re a | 0.5633 | 0.1716 | 0.3905 | 0.0036 | 0.0038 | 0.0062 | 0.0045 | 0.36 |
| Re a | 0.2044 | 0.8913 | 0.4355 | 0.0035 | 0.0039 | 0.0088 | 0.0054 | 0.43 |

| T (K) | Mean U of H | Mean U of Ho | Mean U of Re |
| --- | --- | --- | --- |
| 0 | 0.0204 | 0.0013 | 0.0009 |
| 100 | 0.0264 | 0.0033 | 0.0025 |
| 200 | 0.0346 | 0.0062 | 0.0048 |
| 300 | 0.0437 | 0.0092 | 0.0071 |
| 400 | 0.0534 | 0.0123 | 0.0094 |
| 600 | 0.0740 | 0.0183 | 0.0140 |
| 900 | 0.1064 | 0.0275 | 0.0210 |

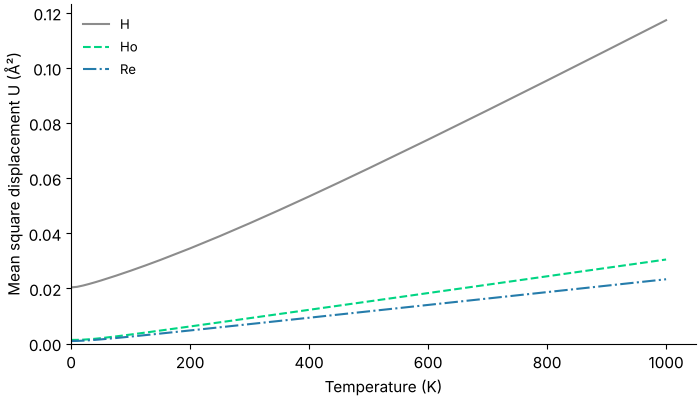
The harmonic mean square displacement along one direction in S32, averaged over directions and over each element's atoms. What remains at 0 K is zero-point motion.

#### The strongest X-ray line, worked through

For 1 0 −2, d = 3.2754 Å, so 2θ = 27.20° and sin θ/λ = 0.1527 per Å. Each element's sum is over its atoms in the calculated cell of 46, and holds their phases and thermal factors.

| Element | f (electrons) | Sum, real part | Imaginary part |
| --- | --- | --- | --- |
| H | 0.71 | −0.443 | 3.040 |
| Ho | 58.99 | 0.789 | −3.751 |
| Re | 66.91 | −0.582 | −2.320 |

Adding f times each sum gives |F| = 374.5 electrons. The line's strength is |F|² times the number of equivalent reflections, 2, times the Lorentz and polarisation factor (1 + cos²2θ)/(sin²θ·cos θ) = 33.3. Neutrons have the same form without the factor 1 + cos²2θ.

#### Lines

From 2θ = 3.1° to 70°, 227 distinct reflections reach 1% of the strongest for X-rays or for neutrons. These are the 150 strongest. Reflections that overlap are listed apart.

| h k l | d (Å) | 2θ (°) | Equivalents | X-ray F (electrons) | X-ray strength (strongest = 100) | Neutron F (fm) | Neutron strength (strongest = 100) |
| --- | --- | --- | --- | --- | --- | --- | --- |
| 0 0 1 | 9.2610 | 9.54 | 2 | 24.6 | 3.7 | 4.0 | 1.8 |
| 0 1 0 | 7.8070 | 11.32 | 2 | 22.8 | 2.3 | 7.0 | 4.0 |
| 0 1 1 | 6.8546 | 12.90 | 2 | 19.9 | 1.3 | 7.3 | 3.4 |
| 0 0 2 | 4.6305 | 19.15 | 2 | 151.2 | 33.9 | 12.2 | 4.4 |
| 0 1 2 | 4.4957 | 19.73 | 2 | 211.2 | 62.3 | 15.7 | 6.9 |
| 1 0 0 | 4.3708 | 20.30 | 2 | 87.5 | 10.1 | 20.8 | 11.4 |
| 1 1 0 | 4.3600 | 20.35 | 2 | 87.7 | 10.1 | 16.7 | 7.3 |
| 0 2 0 | 3.9035 | 22.76 | 2 | 257.4 | 68.7 | 48.2 | 49.1 |
| 0 1 −2 | 3.6128 | 24.62 | 2 | 125.9 | 13.9 | 26.7 | 12.9 |
| 1 −1 0 | 3.4320 | 25.94 | 2 | 139.1 | 15.3 | 3.1 | 0.2 |
| 0 2 2 | 3.4273 | 25.98 | 2 | 166.8 | 21.9 | 33.2 | 18.1 |
| 1 2 0 | 3.4164 | 26.06 | 2 | 144.5 | 16.3 | 5.5 | 0.5 |
| 0 2 −1 | 3.3176 | 26.85 | 2 | 51.1 | 1.9 | 13.9 | 3.0 |
| 1 1 2 | 3.3069 | 26.94 | 2 | 359.8 | 94.3 | 63.1 | 60.8 |
| 1 0 −2 | 3.2754 | 27.20 | 2 | 374.5 | 100.0 | 62.8 | 59.1 |
| 1 0 2 | 3.0897 | 28.87 | 2 | 296.6 | 55.3 | 57.6 | 44.4 |
| 0 0 3 | 3.0870 | 28.90 | 2 | 91.1 | 5.2 | 16.5 | 3.6 |
| 1 1 −2 | 3.0565 | 29.19 | 2 | 311.1 | 59.4 | 59.4 | 46.2 |
| 1 2 2 | 3.0022 | 29.73 | 2 | 241.3 | 34.3 | 47.5 | 28.5 |
| −1 1 2 | 2.9854 | 29.91 | 2 | 216.1 | 27.2 | 48.3 | 29.3 |
| 1 1 3 | 2.6185 | 34.22 | 2 | 79.1 | 2.7 | 14.7 | 2.1 |
| 0 3 0 | 2.6023 | 34.44 | 2 | 471.0 | 95.3 | 77.4 | 57.7 |
| 1 −2 0 | 2.5797 | 34.75 | 2 | 286.3 | 34.5 | 42.3 | 16.9 |
| 1 −1 2 | 2.5745 | 34.82 | 2 | 456.7 | 87.5 | 75.1 | 53.1 |
| 1 3 0 | 2.5686 | 34.90 | 2 | 285.5 | 34.0 | 42.4 | 16.8 |
| 0 3 2 | 2.5516 | 35.14 | 2 | 95.5 | 3.8 | 30.6 | 8.7 |
| 1 2 −2 | 2.5509 | 35.15 | 2 | 440.6 | 79.8 | 73.9 | 50.5 |
| 1 3 2 | 2.4748 | 36.27 | 2 | 475.2 | 86.6 | 84.5 | 62.4 |
| −1 2 2 | 2.4693 | 36.35 | 2 | 482.4 | 88.8 | 87.7 | 67.0 |
| 0 1 4 | 2.3848 | 37.69 | 2 | 496.7 | 87.0 | 107.9 | 94.9 |
| 1 −2 1 | 2.3677 | 37.97 | 2 | 60.9 | 1.3 | 20.3 | 3.3 |
| 1 3 −1 | 2.3525 | 38.23 | 2 | 59.3 | 1.2 | 19.8 | 3.1 |
| 0 0 4 | 2.3152 | 38.87 | 2 | 138.9 | 6.4 | 21.0 | 3.4 |
| 2 1 0 | 2.2733 | 39.61 | 2 | 560.3 | 99.1 | 115.8 | 100.0 |
| 0 2 4 | 2.2478 | 40.08 | 2 | 74.1 | 1.7 | 28.2 | 5.8 |
| 2 1 −1 | 2.2024 | 40.95 | 2 | 33.5 | 0.3 | 22.2 | 3.5 |
| 2 0 −1 | 2.1553 | 41.88 | 2 | 60.7 | 1.0 | 21.8 | 3.2 |
| 1 1 4 | 2.1149 | 42.72 | 2 | 129.7 | 4.5 | 26.0 | 4.4 |
| 1 0 −4 | 2.0972 | 43.10 | 2 | 118.7 | 3.7 | 27.0 | 4.7 |
| 1 2 4 | 2.0874 | 43.31 | 2 | 152.6 | 6.0 | 32.1 | 6.6 |
| 1 −2 2 | 2.0860 | 43.34 | 2 | 223.7 | 12.9 | 39.6 | 9.9 |
| 2 2 −1 | 2.0857 | 43.35 | 2 | 32.3 | 0.3 | 25.7 | 4.2 |
| 0 1 −4 | 2.0847 | 43.37 | 2 | 235.2 | 14.3 | 40.2 | 10.2 |
| −1 1 4 | 2.0727 | 43.63 | 2 | 124.3 | 3.9 | 35.4 | 7.9 |
| 1 3 −2 | 2.0711 | 43.67 | 2 | 249.1 | 15.8 | 42.0 | 11.1 |
| 0 3 −2 | 2.0628 | 43.85 | 2 | 213.6 | 11.5 | 64.6 | 25.9 |
| 2 1 2 | 2.0493 | 44.16 | 2 | 124.5 | 3.8 | 49.7 | 15.2 |
| 2 2 2 | 2.0350 | 44.48 | 2 | 178.8 | 7.8 | 52.3 | 16.6 |
| 2 1 −2 | 2.0321 | 44.55 | 2 | 125.4 | 3.8 | 35.1 | 7.5 |
| 2 0 −2 | 2.0224 | 44.78 | 2 | 175.6 | 7.4 | 50.8 | 15.5 |
| 1 4 2 | 2.0064 | 45.15 | 2 | 182.7 | 7.9 | 19.9 | 2.3 |
| 1 −3 0 | 2.0062 | 45.16 | 2 | 23.5 | 0.1 | 22.2 | 2.9 |
| −1 3 2 | 2.0055 | 45.17 | 2 | 185.4 | 8.1 | 23.7 | 3.3 |
| 1 0 4 | 1.9982 | 45.35 | 2 | 124.3 | 3.6 | 39.1 | 9.0 |
| 0 3 4 | 1.9888 | 45.57 | 2 | 278.1 | 17.8 | 56.9 | 18.9 |
| 1 1 −4 | 1.9813 | 45.76 | 2 | 121.3 | 3.4 | 46.0 | 12.2 |
| 0 4 2 | 1.9808 | 45.77 | 2 | 192.7 | 8.5 | 59.8 | 20.6 |
| 2 3 1 | 1.9717 | 45.99 | 2 | 35.8 | 0.3 | 28.4 | 4.6 |
| 2 −1 0 | 1.9684 | 46.07 | 2 | 224.7 | 11.4 | 33.7 | 6.5 |
| 2 3 0 | 1.9606 | 46.27 | 2 | 207.3 | 9.6 | 30.7 | 5.4 |
| 0 4 0 | 1.9518 | 46.49 | 2 | 222.7 | 10.9 | 99.1 | 55.3 |
| 2 0 2 | 1.9332 | 46.96 | 2 | 131.7 | 3.7 | 18.4 | 1.9 |
| 1 3 4 | 1.9308 | 47.03 | 2 | 52.3 | 0.6 | 34.2 | 6.5 |
| −1 2 4 | 1.9209 | 47.28 | 2 | 56.3 | 0.7 | 24.3 | 3.2 |
| 0 1 5 | 1.9105 | 47.56 | 2 | 98.7 | 2.0 | 25.7 | 3.6 |
| 2 3 2 | 1.8979 | 47.89 | 2 | 157.7 | 5.1 | 21.4 | 2.4 |
| −2 1 2 | 1.8911 | 48.07 | 2 | 125.1 | 3.2 | 10.9 | 0.6 |
| 2 −1 1 | 1.8821 | 48.32 | 2 | 43.6 | 0.4 | 26.2 | 3.6 |
| 1 4 3 | 1.8816 | 48.33 | 2 | 25.6 | 0.1 | 25.9 | 3.5 |
| −1 3 3 | 1.8775 | 48.44 | 2 | 41.8 | 0.4 | 25.0 | 3.3 |
| 0 2 5 | 1.8593 | 48.95 | 2 | 71.4 | 1.0 | 35.0 | 6.3 |
| 2 0 −3 | 1.8349 | 49.64 | 2 | 19.7 | 0.1 | 23.9 | 2.9 |
| 0 4 −1 | 1.8218 | 50.03 | 2 | 22.9 | 0.1 | 31.7 | 5.0 |
| 1 −2 3 | 1.8120 | 50.32 | 2 | 75.6 | 1.1 | 25.0 | 3.1 |
| 0 2 −4 | 1.8064 | 50.48 | 2 | 397.7 | 28.9 | 55.0 | 14.8 |
| 1 3 −3 | 1.7993 | 50.70 | 2 | 37.7 | 0.3 | 24.0 | 2.8 |
| 1 −1 4 | 1.7957 | 50.81 | 2 | 177.9 | 5.7 | 24.0 | 2.8 |
| 1 2 −4 | 1.7819 | 51.23 | 2 | 161.0 | 4.6 | 28.3 | 3.8 |
| 1 1 5 | 1.7552 | 52.06 | 2 | 100.4 | 1.7 | 25.2 | 2.9 |
| −2 1 3 | 1.7531 | 52.13 | 2 | 28.2 | 0.1 | 25.8 | 3.1 |
| 0 3 5 | 1.7216 | 53.16 | 2 | 40.7 | 0.3 | 24.7 | 2.7 |
| 2 −2 0 | 1.7160 | 53.35 | 2 | 393.8 | 25.0 | 36.2 | 5.9 |
| 1 4 4 | 1.7154 | 53.36 | 2 | 271.3 | 11.9 | 33.3 | 5.0 |
| 0 4 4 | 1.7137 | 53.42 | 2 | 313.7 | 15.8 | 26.6 | 3.2 |
| 0 1 −5 | 1.7104 | 53.53 | 2 | 94.6 | 1.4 | 40.5 | 7.3 |
| −1 3 4 | 1.7098 | 53.55 | 2 | 266.8 | 11.4 | 33.9 | 5.1 |
| 2 4 0 | 1.7082 | 53.61 | 2 | 412.0 | 27.1 | 38.9 | 6.7 |
| 0 4 −2 | 1.6588 | 55.34 | 2 | 223.1 | 7.4 | 37.2 | 5.8 |
| 2 2 4 | 1.6534 | 55.53 | 2 | 433.1 | 27.6 | 72.6 | 22.1 |
| 2 0 −4 | 1.6377 | 56.12 | 2 | 425.5 | 26.0 | 62.4 | 16.1 |
| 2 1 4 | 1.6308 | 56.37 | 2 | 87.9 | 1.1 | 41.3 | 7.0 |
| 1 −4 0 | 1.6234 | 56.65 | 2 | 56.0 | 0.4 | 28.8 | 3.4 |
| 2 1 −4 | 1.6135 | 57.03 | 2 | 144.1 | 2.9 | 63.6 | 16.3 |
| 2 3 4 | 1.6046 | 57.38 | 2 | 51.3 | 0.4 | 26.0 | 2.7 |
| 0 5 2 | 1.6034 | 57.43 | 2 | 301.7 | 12.4 | 46.5 | 8.6 |
| −2 1 4 | 1.5923 | 57.86 | 2 | 80.0 | 0.9 | 28.1 | 3.1 |
| 0 1 6 | 1.5902 | 57.95 | 2 | 87.3 | 1.0 | 28.8 | 3.3 |
| 0 5 0 | 1.5614 | 59.12 | 2 | 184.5 | 4.4 | 57.4 | 12.5 |
| 2 0 4 | 1.5448 | 59.82 | 2 | 199.8 | 5.0 | 45.4 | 7.7 |
| 0 0 6 | 1.5435 | 59.88 | 2 | 165.2 | 3.4 | 26.1 | 2.5 |
| 1 −3 3 | 1.5374 | 60.14 | 2 | 45.3 | 0.3 | 27.9 | 2.9 |
| 2 −2 2 | 1.5341 | 60.28 | 2 | 192.3 | 4.5 | 5.5 | 0.1 |
| 2 2 −4 | 1.5283 | 60.54 | 2 | 203.4 | 5.0 | 43.2 | 6.9 |
| 2 4 −2 | 1.5213 | 60.84 | 2 | 202.9 | 4.9 | 2.6 | 0.0 |
| 1 2 6 | 1.5053 | 61.56 | 2 | 283.4 | 9.4 | 33.2 | 3.9 |
| 2 4 4 | 1.5011 | 61.75 | 2 | 220.3 | 5.6 | 39.2 | 5.5 |
| 0 3 6 | 1.4986 | 61.87 | 2 | 153.2 | 2.7 | 39.4 | 5.5 |
| −1 1 6 | 1.4963 | 61.97 | 2 | 299.1 | 10.3 | 34.1 | 4.1 |
| −2 3 2 | 1.4935 | 62.10 | 2 | 171.7 | 3.4 | 15.9 | 0.9 |
| 2 5 2 | 1.4933 | 62.10 | 2 | 189.2 | 4.1 | 16.1 | 0.9 |
| −2 2 4 | 1.4927 | 62.14 | 2 | 265.7 | 8.1 | 31.4 | 3.5 |
| 1 1 6 | 1.4924 | 62.15 | 2 | 210.9 | 5.1 | 24.7 | 2.2 |
| 2 −3 0 | 1.4842 | 62.53 | 2 | 221.2 | 5.5 | 13.6 | 0.6 |
| 1 0 −6 | 1.4829 | 62.59 | 2 | 224.1 | 5.6 | 25.7 | 2.3 |
| 2 5 0 | 1.4775 | 62.85 | 2 | 194.7 | 4.2 | 8.9 | 0.3 |
| 0 5 4 | 1.4727 | 63.07 | 2 | 207.2 | 4.8 | 3.8 | 0.0 |
| 3 2 2 | 1.4484 | 64.26 | 2 | 250.3 | 6.7 | 34.5 | 4.0 |
| 2 1 5 | 1.4435 | 64.50 | 2 | 52.0 | 0.3 | 34.6 | 4.0 |
| 3 1 −2 | 1.4404 | 64.66 | 2 | 281.7 | 8.3 | 47.5 | 7.5 |
| 1 −4 2 | 1.4342 | 64.97 | 2 | 376.7 | 14.7 | 50.6 | 8.5 |
| −2 1 5 | 1.4332 | 65.02 | 2 | 96.1 | 1.0 | 28.5 | 2.7 |
| 1 0 6 | 1.4294 | 65.22 | 2 | 244.1 | 6.1 | 28.5 | 2.7 |
| 3 1 2 | 1.4294 | 65.22 | 2 | 209.6 | 4.5 | 24.8 | 2.0 |
| 1 5 −2 | 1.4279 | 65.30 | 2 | 373.1 | 14.3 | 46.4 | 7.1 |
| 2 −1 4 | 1.4215 | 65.62 | 2 | 338.6 | 11.6 | 74.7 | 18.2 |
| 1 1 −6 | 1.4203 | 65.69 | 2 | 226.1 | 5.2 | 37.2 | 4.5 |
| 3 2 −2 | 1.4195 | 65.73 | 2 | 239.9 | 5.8 | 31.4 | 3.2 |
| 3 3 2 | 1.4189 | 65.76 | 2 | 196.3 | 3.9 | 26.6 | 2.3 |
| 2 3 −4 | 1.4071 | 66.38 | 2 | 350.1 | 12.1 | 78.7 | 19.9 |
| −1 5 2 | 1.3917 | 67.21 | 2 | 348.0 | 11.7 | 52.9 | 8.8 |
| 1 6 2 | 1.3906 | 67.27 | 2 | 350.9 | 11.9 | 55.4 | 9.7 |
| 0 4 6 | 1.3875 | 67.45 | 2 | 195.8 | 3.7 | 54.4 | 9.3 |
| 1 4 6 | 1.3808 | 67.82 | 2 | 295.5 | 8.3 | 42.9 | 5.7 |
| 2 4 5 | 1.3770 | 68.03 | 2 | 72.6 | 0.5 | 30.8 | 2.9 |
| −1 3 6 | 1.3752 | 68.13 | 2 | 302.4 | 8.6 | 41.4 | 5.3 |
| 2 5 4 | 1.3710 | 68.37 | 2 | 285.6 | 7.6 | 83.6 | 21.5 |
| −2 2 5 | 1.3679 | 68.54 | 2 | 43.1 | 0.2 | 30.5 | 2.9 |
| 3 0 2 | 1.3671 | 68.59 | 2 | 354.2 | 11.6 | 67.7 | 14.1 |
| 3 −1 0 | 1.3659 | 68.66 | 2 | 215.5 | 4.3 | 45.4 | 6.3 |
| −2 3 4 | 1.3659 | 68.66 | 2 | 252.5 | 5.9 | 76.6 | 18.0 |
| 3 4 0 | 1.3610 | 68.94 | 2 | 210.4 | 4.1 | 62.0 | 11.7 |
| 0 1 7 | 1.3605 | 68.97 | 2 | 128.5 | 1.5 | 38.9 | 4.6 |
| 2 2 −5 | 1.3597 | 69.02 | 2 | 85.6 | 0.7 | 30.2 | 2.8 |
| 0 3 −5 | 1.3597 | 69.02 | 2 | 45.8 | 0.2 | 38.3 | 4.5 |
| 1 −5 0 | 1.3567 | 69.19 | 2 | 319.8 | 9.3 | 58.9 | 10.5 |
| 3 3 −2 | 1.3565 | 69.20 | 2 | 321.7 | 9.4 | 60.7 | 11.2 |
| 1 6 0 | 1.3532 | 69.40 | 2 | 325.0 | 9.5 | 69.5 | 14.6 |
| 3 4 2 | 1.3490 | 69.64 | 2 | 354.1 | 11.2 | 67.2 | 13.6 |
| −3 1 2 | 1.3463 | 69.80 | 2 | 368.7 | 12.1 | 71.7 | 15.4 |
| 2 −3 2 | 1.3450 | 69.88 | 2 | 206.8 | 3.8 | 39.0 | 4.5 |

### Limits

As a test, six supercells were drawn from the harmonic phonons' own distribution of displacements, with zero-point motion. This is the rms force that the harmonic constants miss in them, as a share of the whole, at the first of 100, 300 and 600 K where it passes 40%. A large share need not shift an element's mean frequency much.

| T (K) | All atoms of S32 | H | Ho | Re |
| --- | --- | --- | --- | --- |
| 100 | 38% | 37% | 48% | 40% |
| 300 | 41% | 40% | 56% | 41% |

Texture, absorption, anomalous scattering and diffuse scattering are left out. No thermal expansion could be calculated for S32, so its cell is the static one, and a warm sample's lines would shift. With the force constants interpolated between the supercell's own wave vectors, S32 has imaginary modes down to 0.82i THz, which are left out of any sum that meets them. At q = (1/2, 0, 0) in the conventional cell's reciprocal axes, interpolation gives 0.79i THz, and a supercell that holds that wave vector gives 0.81i THz. So the structure may distort when cold, and values that hang on the lowest modes are unsure. In S32 41% of the rms force at 300 K isn't harmonic, so its values at that temperature and above are rough. For Ho in S32 48% of the rms force isn't harmonic at 100 K, so that element's motion is rough from there. No separate long-range electric term is added to the phonons, so the splitting of longitudinal from transverse optical modes is missing at Γ and rough near it. Ordinary hydrogen gives neutrons a large incoherent background, and the deuteride's strengths would differ.

## Local structure and the atoms' vibrations of polymorph S32

The phonons here are calculated in the learned interatomic potential that was used for the structure search.

Total scattering and X-ray absorption fine structure see distances between atoms, blurred by vibration. Neighbours tend to move together, so the blur is less than their separate motions would give. For two atoms joined by the unit vector d, the mean square relative displacement is σ² = d·U₁·d + d·U₂·d − 2⟨(d·u₁)(d·u₂)⟩, where U is an atom's own mean square displacement and the last term is summed over all the phonons with their phases.

### Polymorph S32

The phonons are the learned potential's, from a supercell of 736 atoms and a mesh of 12×6×6 wave vectors. Distances are those of its static structure, with no thermal expansion.

#### Near contacts

Each row is a set of contacts that symmetry makes equal, in the first shell of its two elements. Two elements are listed if their shortest distance is within 1.25 times the larger of their nearest-neighbour distances. A shell ends at the widest gap in their distances that begins within 1.35 times the shortest. σ² is in Å². The last column is the share of the two atoms' separate motion at 300 K that their moving together removes.

| Pair | Length (Å) | In the primitive cell | σ² at 20 K | σ² at 100 K | σ² at 200 K | σ² at 300 K | σ² at 450 K | σ² at 600 K | Correlation |
| --- | --- | --- | --- | --- | --- | --- | --- | --- | --- |
| H–H | 1.694 | 1 | 0.0295 | 0.0298 | 0.0305 | 0.0317 | 0.0348 | 0.0390 | 62% |
| Ho–H | 2.213 | 1 | 0.0145 | 0.0148 | 0.0157 | 0.0170 | 0.0197 | 0.0229 | 38% |
| Ho–H | 2.214 | 1 | 0.0152 | 0.0157 | 0.0169 | 0.0185 | 0.0217 | 0.0255 | 40% |
| Ho–H | 2.228 | 1 | 0.0141 | 0.0154 | 0.0177 | 0.0204 | 0.0249 | 0.0298 | 37% |
| Ho–H | 2.232 | 1 | 0.0169 | 0.0171 | 0.0177 | 0.0185 | 0.0206 | 0.0235 | 46% |
| Ho–H | 2.256 | 1 | 0.0191 | 0.0197 | 0.0210 | 0.0230 | 0.0270 | 0.0320 | 36% |
| Ho–H | 2.265 | 1 | 0.0157 | 0.0161 | 0.0170 | 0.0182 | 0.0207 | 0.0238 | 33% |
| Ho–H | 2.266 | 1 | 0.0170 | 0.0179 | 0.0198 | 0.0224 | 0.0271 | 0.0324 | 49% |
| Ho–H | 2.266 | 1 | 0.0163 | 0.0167 | 0.0176 | 0.0190 | 0.0218 | 0.0253 | 36% |
| Ho–H | 2.286 | 1 | 0.0182 | 0.0185 | 0.0191 | 0.0202 | 0.0228 | 0.0263 | 30% |
| Ho–H | 2.309 | 1 | 0.0199 | 0.0203 | 0.0212 | 0.0227 | 0.0262 | 0.0306 | 27% |
| Ho–H | 2.317 | 1 | 0.0195 | 0.0199 | 0.0208 | 0.0222 | 0.0256 | 0.0299 | 29% |
| Ho–H | 2.321 | 1 | 0.0203 | 0.0206 | 0.0216 | 0.0237 | 0.0281 | 0.0334 | 36% |
| Ho–H | 2.339 | 1 | 0.0222 | 0.0225 | 0.0234 | 0.0254 | 0.0299 | 0.0355 | 31% |
| Ho–H | 2.341 | 1 | 0.0209 | 0.0213 | 0.0223 | 0.0243 | 0.0286 | 0.0339 | 31% |
| Ho–H | 2.348 | 1 | 0.0231 | 0.0234 | 0.0245 | 0.0267 | 0.0317 | 0.0378 | 32% |
| Ho–H | 2.363 | 1 | 0.0216 | 0.0227 | 0.0250 | 0.0283 | 0.0346 | 0.0419 | 35% |
| Ho–H | 2.369 | 1 | 0.0191 | 0.0210 | 0.0241 | 0.0277 | 0.0341 | 0.0413 | 29% |
| Ho–H | 2.370 | 1 | 0.0210 | 0.0216 | 0.0232 | 0.0257 | 0.0306 | 0.0366 | 27% |
| Ho–H | 2.376 | 1 | 0.0206 | 0.0213 | 0.0229 | 0.0253 | 0.0301 | 0.0358 | 25% |
| Ho–H | 2.390 | 1 | 0.0215 | 0.0222 | 0.0240 | 0.0268 | 0.0323 | 0.0388 | 20% |
| Ho–H | 2.400 | 1 | 0.0213 | 0.0254 | 0.0320 | 0.0394 | 0.0516 | 0.0646 | 9% |
| Ho–H | 2.400 | 1 | 0.0210 | 0.0217 | 0.0234 | 0.0259 | 0.0310 | 0.0370 | 23% |
| Ho–H | 2.406 | 1 | 0.0215 | 0.0224 | 0.0243 | 0.0270 | 0.0324 | 0.0389 | 31% |
| Ho–H | 2.409 | 1 | 0.0259 | 0.0270 | 0.0299 | 0.0343 | 0.0428 | 0.0526 | 29% |
| Ho–H | 2.409 | 1 | 0.0216 | 0.0237 | 0.0277 | 0.0326 | 0.0411 | 0.0506 | 12% |
| Ho–H | 2.411 | 1 | 0.0211 | 0.0221 | 0.0247 | 0.0284 | 0.0352 | 0.0428 | 30% |
| Ho–H | 2.412 | 1 | 0.0234 | 0.0250 | 0.0285 | 0.0333 | 0.0419 | 0.0515 | 22% |
| Ho–H | 2.418 | 1 | 0.0227 | 0.0237 | 0.0259 | 0.0292 | 0.0357 | 0.0432 | 24% |
| Ho–H | 2.426 | 1 | 0.0217 | 0.0226 | 0.0246 | 0.0275 | 0.0332 | 0.0400 | 27% |
| Ho–H | 2.435 | 1 | 0.0230 | 0.0243 | 0.0270 | 0.0308 | 0.0381 | 0.0463 | 15% |
| Ho–H | 2.441 | 1 | 0.0240 | 0.0249 | 0.0268 | 0.0299 | 0.0364 | 0.0440 | 25% |
| Ho–H | 2.443 | 1 | 0.0314 | 0.0415 | 0.0564 | 0.0732 | 0.1007 | 0.1296 | 24% |
| Ho–H | 2.456 | 1 | 0.0243 | 0.0259 | 0.0298 | 0.0351 | 0.0446 | 0.0552 | 21% |
| Ho–H | 2.456 | 1 | 0.0272 | 0.0297 | 0.0356 | 0.0432 | 0.0565 | 0.0709 | 23% |
| Ho–H | 2.462 | 1 | 0.0248 | 0.0256 | 0.0279 | 0.0314 | 0.0385 | 0.0467 | 23% |
| Ho–H | 2.463 | 1 | 0.0251 | 0.0269 | 0.0306 | 0.0356 | 0.0448 | 0.0552 | 9% |
| Ho–H | 2.476 | 1 | 0.0220 | 0.0247 | 0.0293 | 0.0349 | 0.0445 | 0.0550 | 19% |
| Ho–H | 2.487 | 1 | 0.0246 | 0.0263 | 0.0299 | 0.0348 | 0.0438 | 0.0540 | 17% |
| Ho–H | 2.491 | 1 | 0.0257 | 0.0269 | 0.0296 | 0.0337 | 0.0418 | 0.0511 | 19% |
| Ho–H | 2.493 | 1 | 0.0248 | 0.0270 | 0.0312 | 0.0368 | 0.0468 | 0.0580 | 10% |
| Ho–H | 2.505 | 1 | 0.0295 | 0.0318 | 0.0380 | 0.0465 | 0.0612 | 0.0771 | 12% |
| Ho–H | 2.511 | 1 | 0.0264 | 0.0276 | 0.0307 | 0.0353 | 0.0442 | 0.0544 | 13% |
| Ho–H | 2.512 | 1 | 0.0242 | 0.0255 | 0.0284 | 0.0324 | 0.0402 | 0.0492 | 12% |
| Ho–H | 2.525 | 1 | 0.0240 | 0.0262 | 0.0305 | 0.0358 | 0.0454 | 0.0562 | 11% |
| Ho–H | 2.525 | 1 | 0.0290 | 0.0320 | 0.0383 | 0.0466 | 0.0610 | 0.0768 | 8% |
| Ho–H | 2.531 | 1 | 0.0270 | 0.0285 | 0.0322 | 0.0375 | 0.0474 | 0.0586 | 16% |
| Ho–H | 2.543 | 1 | 0.0321 | 0.0349 | 0.0422 | 0.0522 | 0.0695 | 0.0880 | 21% |
| Ho–H | 2.552 | 1 | 0.0253 | 0.0283 | 0.0338 | 0.0406 | 0.0524 | 0.0654 | 14% |
| Ho–H | 2.570 | 1 | 0.0252 | 0.0275 | 0.0317 | 0.0372 | 0.0473 | 0.0585 | 3% |
| Ho–H | 2.594 | 1 | 0.0318 | 0.0505 | 0.0778 | 0.1068 | 0.1521 | 0.1984 | 14% |
| Ho–H | 2.595 | 1 | 0.0232 | 0.0280 | 0.0357 | 0.0444 | 0.0587 | 0.0739 | −5% |
| Ho–H | 2.595 | 1 | 0.0297 | 0.0323 | 0.0390 | 0.0479 | 0.0633 | 0.0800 | 9% |
| Ho–H | 2.603 | 1 | 0.0316 | 0.0379 | 0.0498 | 0.0640 | 0.0873 | 0.1119 | −8% |
| Ho–H | 2.611 | 1 | 0.0282 | 0.0336 | 0.0437 | 0.0555 | 0.0749 | 0.0955 | 0% |
| Ho–H | 2.622 | 1 | 0.0312 | 0.0338 | 0.0405 | 0.0497 | 0.0658 | 0.0832 | 10% |
| Ho–H | 2.645 | 1 | 0.0305 | 0.0336 | 0.0402 | 0.0489 | 0.0642 | 0.0809 | 0% |
| Ho–H | 2.678 | 1 | 0.0373 | 0.0606 | 0.0935 | 0.1288 | 0.1840 | 0.2407 | −6% |
| Ho–H | 2.735 | 1 | 0.0273 | 0.0333 | 0.0438 | 0.0559 | 0.0757 | 0.0966 | −5% |
| Ho–H | 2.758 | 1 | 0.0302 | 0.0358 | 0.0460 | 0.0583 | 0.0788 | 0.1005 | −1% |
| Ho–H | 2.780 | 1 | 0.0314 | 0.0336 | 0.0388 | 0.0464 | 0.0603 | 0.0757 | 4% |
| Ho–H | 2.871 | 1 | 0.0339 | 0.0581 | 0.0922 | 0.1281 | 0.1837 | 0.2405 | −19% |
| Ho–H | 2.871 | 1 | 0.0479 | 0.1029 | 0.1784 | 0.2564 | 0.3757 | 0.4963 | −12% |
| Ho–H | 2.880 | 1 | 0.0350 | 0.0411 | 0.0523 | 0.0665 | 0.0905 | 0.1159 | 4% |
| Ho–H | 2.885 | 1 | 0.0371 | 0.0614 | 0.0967 | 0.1343 | 0.1927 | 0.2523 | 5% |
| Ho–H | 2.916 | 1 | 0.0316 | 0.0379 | 0.0495 | 0.0634 | 0.0863 | 0.1105 | −3% |
| Ho–H | 2.920 | 1 | 0.0286 | 0.0359 | 0.0476 | 0.0610 | 0.0828 | 0.1059 | −11% |
| Ho–H | 2.939 | 1 | 0.0370 | 0.0431 | 0.0552 | 0.0706 | 0.0965 | 0.1240 | 0% |
| Re–H | 1.633 | 1 | 0.0078 | 0.0078 | 0.0078 | 0.0078 | 0.0079 | 0.0080 | 58% |
| Re–H | 1.648 | 1 | 0.0082 | 0.0083 | 0.0083 | 0.0083 | 0.0084 | 0.0085 | 68% |
| Re–H | 1.654 | 1 | 0.0080 | 0.0081 | 0.0081 | 0.0081 | 0.0082 | 0.0083 | 56% |
| Re–H | 1.662 | 1 | 0.0082 | 0.0082 | 0.0082 | 0.0082 | 0.0082 | 0.0084 | 60% |
| Re–H | 1.668 | 1 | 0.0083 | 0.0083 | 0.0083 | 0.0084 | 0.0085 | 0.0086 | 53% |
| Re–H | 1.673 | 1 | 0.0083 | 0.0083 | 0.0084 | 0.0085 | 0.0088 | 0.0090 | 58% |
| Re–H | 1.673 | 1 | 0.0083 | 0.0083 | 0.0083 | 0.0084 | 0.0084 | 0.0086 | 57% |
| Re–H | 1.676 | 1 | 0.0082 | 0.0082 | 0.0082 | 0.0083 | 0.0083 | 0.0085 | 46% |
| Re–H | 1.676 | 1 | 0.0083 | 0.0083 | 0.0084 | 0.0084 | 0.0084 | 0.0086 | 47% |
| Re–H | 1.677 | 1 | 0.0083 | 0.0084 | 0.0084 | 0.0084 | 0.0085 | 0.0087 | 50% |
| Re–H | 1.677 | 1 | 0.0083 | 0.0083 | 0.0084 | 0.0084 | 0.0085 | 0.0086 | 49% |
| Re–H | 1.680 | 1 | 0.0085 | 0.0085 | 0.0086 | 0.0086 | 0.0087 | 0.0089 | 51% |
| Re–H | 1.681 | 1 | 0.0083 | 0.0083 | 0.0083 | 0.0083 | 0.0084 | 0.0085 | 44% |
| Re–H | 1.681 | 1 | 0.0084 | 0.0084 | 0.0084 | 0.0085 | 0.0085 | 0.0087 | 56% |
| Re–H | 1.685 | 1 | 0.0089 | 0.0089 | 0.0090 | 0.0091 | 0.0092 | 0.0095 | 70% |
| Re–H | 1.686 | 1 | 0.0085 | 0.0085 | 0.0085 | 0.0086 | 0.0087 | 0.0089 | 52% |
| Re–H | 1.687 | 1 | 0.0086 | 0.0086 | 0.0086 | 0.0086 | 0.0087 | 0.0089 | 62% |
| Re–H | 1.688 | 1 | 0.0087 | 0.0088 | 0.0088 | 0.0089 | 0.0091 | 0.0094 | 71% |
| Re–H | 1.691 | 1 | 0.0086 | 0.0086 | 0.0086 | 0.0087 | 0.0088 | 0.0089 | 56% |
| Re–H | 1.696 | 1 | 0.0090 | 0.0092 | 0.0097 | 0.0101 | 0.0108 | 0.0116 | 85% |
| Re–H | 1.696 | 1 | 0.0086 | 0.0086 | 0.0087 | 0.0088 | 0.0089 | 0.0092 | 86% |
| Re–H | 1.706 | 1 | 0.0088 | 0.0088 | 0.0088 | 0.0089 | 0.0090 | 0.0092 | 64% |
| Re–H | 1.713 | 1 | 0.0091 | 0.0091 | 0.0092 | 0.0093 | 0.0095 | 0.0098 | 56% |
| Re–H | 1.746 | 1 | 0.0102 | 0.0102 | 0.0103 | 0.0104 | 0.0107 | 0.0112 | 77% |
| Re–H | 1.748 | 1 | 0.0102 | 0.0102 | 0.0102 | 0.0103 | 0.0105 | 0.0109 | 47% |
| Re–H | 1.751 | 1 | 0.0095 | 0.0095 | 0.0095 | 0.0096 | 0.0098 | 0.0101 | 57% |
| Re–H | 1.757 | 1 | 0.0112 | 0.0114 | 0.0118 | 0.0123 | 0.0131 | 0.0143 | 76% |
| Re–H | 1.775 | 1 | 0.0108 | 0.0108 | 0.0109 | 0.0110 | 0.0114 | 0.0120 | 42% |
| Re–H | 1.777 | 1 | 0.0110 | 0.0111 | 0.0112 | 0.0114 | 0.0118 | 0.0125 | 39% |
| Re–H | 1.780 | 1 | 0.0103 | 0.0104 | 0.0105 | 0.0106 | 0.0109 | 0.0115 | 41% |
| Re–H | 1.786 | 1 | 0.0112 | 0.0113 | 0.0114 | 0.0115 | 0.0119 | 0.0125 | 44% |
| Re–H | 1.790 | 1 | 0.0114 | 0.0115 | 0.0116 | 0.0118 | 0.0123 | 0.0131 | 38% |
| Re–H | 1.791 | 1 | 0.0120 | 0.0120 | 0.0122 | 0.0124 | 0.0130 | 0.0139 | 39% |
| Re–H | 1.794 | 1 | 0.0121 | 0.0121 | 0.0123 | 0.0125 | 0.0131 | 0.0140 | 38% |
| Re–H | 1.824 | 1 | 0.0123 | 0.0123 | 0.0125 | 0.0127 | 0.0133 | 0.0143 | 39% |
| Re–H | 1.829 | 1 | 0.0124 | 0.0125 | 0.0127 | 0.0130 | 0.0137 | 0.0148 | 37% |
| Re–H | 1.839 | 1 | 0.0128 | 0.0129 | 0.0132 | 0.0135 | 0.0143 | 0.0154 | 33% |
| Re–H | 1.850 | 1 | 0.0128 | 0.0128 | 0.0130 | 0.0133 | 0.0140 | 0.0152 | 41% |
| Re–H | 1.859 | 1 | 0.0128 | 0.0128 | 0.0130 | 0.0132 | 0.0139 | 0.0150 | 42% |
| Re–H | 1.862 | 1 | 0.0138 | 0.0139 | 0.0141 | 0.0145 | 0.0155 | 0.0169 | 33% |
| Re–H | 1.864 | 1 | 0.0134 | 0.0135 | 0.0137 | 0.0141 | 0.0150 | 0.0164 | 34% |
| Re–H | 1.875 | 1 | 0.0138 | 0.0139 | 0.0142 | 0.0146 | 0.0157 | 0.0172 | 35% |
| Re–H | 1.882 | 1 | 0.0153 | 0.0154 | 0.0157 | 0.0162 | 0.0176 | 0.0195 | 32% |
| Re–H | 1.887 | 1 | 0.0140 | 0.0165 | 0.0202 | 0.0241 | 0.0304 | 0.0370 | 23% |
| Re–H | 1.890 | 1 | 0.0125 | 0.0129 | 0.0136 | 0.0144 | 0.0160 | 0.0179 | 34% |
| Re–H | 1.896 | 1 | 0.0157 | 0.0158 | 0.0162 | 0.0168 | 0.0183 | 0.0205 | 31% |
| Re–H | 1.941 | 1 | 0.0177 | 0.0180 | 0.0187 | 0.0197 | 0.0222 | 0.0254 | 32% |
| Re–H | 1.942 | 1 | 0.0184 | 0.0187 | 0.0193 | 0.0205 | 0.0232 | 0.0267 | 28% |

Where a shell is narrow, a measurement sees its thermal σ² and the static variance of its lengths added together. By kind, and split at any gap of over 0.2 Å, these are:

| Pair | Contacts in the primitive cell | Mean length (Å) | Static variance (Å²) | Thermal σ² at 20 K (Å²) | At 300 K | Range of lengths (Å) | Range of σ² at 300 K |
| --- | --- | --- | --- | --- | --- | --- | --- |
| H–H | 1 | 1.694 | 0.0000 | 0.0295 | 0.0317 | 1.694 to 1.694 | 0.0317 to 0.0317 |
| Ho–H | 67 | 2.495 | 0.0353 | 0.0251 | 0.0448 | 2.213 to 2.939 | 0.0170 to 0.2564 |
| Re–H | 48 | 1.757 | 0.0076 | 0.0107 | 0.0113 | 1.633 to 1.942 | 0.0078 to 0.0241 |

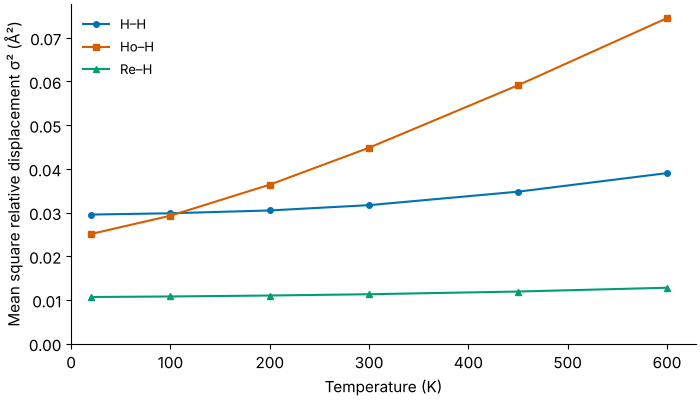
The mean σ² of each kind of near contact in S32. A stiff bond has a small value that rises slowly.

#### Pair distribution

Every pair within 13.5 Å adds a Gaussian of variance σ² at its distance. With ρᵢⱼ(r) the pairs of two elements per Å and per atom, each counted from both of its atoms, ρ the atoms per Å³ and w an element's weight, G(r) = Σ wᵢ·wⱼ·ρᵢⱼ(r)/(⟨w⟩²·r) − 4πr·ρ. Here ρ = 1/7.304. For X-rays w is taken as the atomic number, and for neutrons it is the natural element's scattering length in pymatgen's table. That length is negative for H, whose pairs with the other elements give negative peaks. At 300 K, in 1/Å²:

| r (Å) | X-rays | neutrons |
| --- | --- | --- |
| 1.20 | −2.06 | −1.87 |
| 1.30 | −2.24 | −1.50 |
| 1.40 | −2.40 | −1.39 |
| 1.50 | −2.43 | −13.90 |
| 1.60 | −2.10 | −65.23 |
| 1.70 | −1.88 | −102.07 |
| 1.80 | −2.27 | −64.84 |
| 1.90 | −2.80 | −14.11 |
| 2.00 | −3.17 | 14.77 |
| 2.10 | −3.35 | 16.34 |
| 2.20 | −3.41 | −1.00 |
| 2.30 | −3.46 | −19.28 |
| 2.40 | −3.61 | −26.48 |
| 2.50 | −3.85 | −22.37 |
| 2.60 | −4.12 | −12.81 |
| 2.70 | −4.37 | −3.60 |
| 2.80 | −4.53 | 2.68 |
| 2.90 | −3.77 | 8.96 |
| 3.00 | 1.82 | 30.06 |
| 3.10 | 17.37 | 84.81 |
| 3.20 | 16.96 | 75.00 |
| 3.30 | 7.21 | 27.82 |
| 3.40 | 3.54 | 4.49 |
| 3.50 | 1.52 | −10.73 |
| 3.60 | −0.26 | −22.78 |
| 3.70 | −2.18 | −32.25 |
| 3.80 | −3.94 | −35.67 |
| 3.90 | −5.05 | −30.48 |
| 4.00 | −5.02 | −18.87 |
| 4.10 | −4.21 | −6.80 |
| 4.20 | −3.21 | 2.74 |
| 4.30 | −1.53 | 13.29 |
| 4.40 | 0.53 | 24.26 |
| 4.50 | 4.82 | 40.16 |
| 4.60 | 3.59 | 28.20 |
| 4.70 | 2.22 | 9.01 |
| 4.80 | 1.39 | −7.77 |
| 4.90 | −1.95 | −24.56 |
| 5.00 | −4.44 | −29.58 |
| 5.10 | −4.69 | −24.09 |
| 5.20 | −3.84 | −15.34 |
| 5.30 | −3.07 | −8.37 |
| 5.40 | −0.80 | 3.45 |
| 5.50 | 4.01 | 23.68 |
| 5.60 | 8.29 | 37.54 |
| 5.70 | 9.19 | 32.49 |
| 5.80 | 6.63 | 12.48 |
| 5.90 | 3.14 | −5.54 |
| 6.00 | −0.39 | −15.72 |
| 6.10 | −1.77 | −14.99 |
| 6.20 | −0.62 | −6.34 |
| 6.30 | −1.68 | −6.28 |
| 6.40 | −3.94 | −9.71 |
| 6.50 | −4.85 | −9.52 |
| 6.60 | −4.59 | −8.20 |
| 6.70 | −4.05 | −7.78 |
| 6.80 | −4.51 | −11.18 |
| 6.90 | −5.43 | −16.31 |
| 7.00 | −2.97 | −8.93 |
| 7.10 | 3.72 | 14.77 |
| 7.20 | 5.01 | 18.28 |
| 7.30 | 2.98 | 8.17 |
| 7.40 | 3.91 | 7.74 |
| 7.50 | 4.27 | 5.31 |
| 7.60 | 2.58 | −2.33 |
| 7.70 | 0.82 | −7.13 |
| 7.80 | −1.35 | −12.14 |
| 7.90 | −3.16 | −14.76 |
| 8.00 | −3.50 | −8.67 |

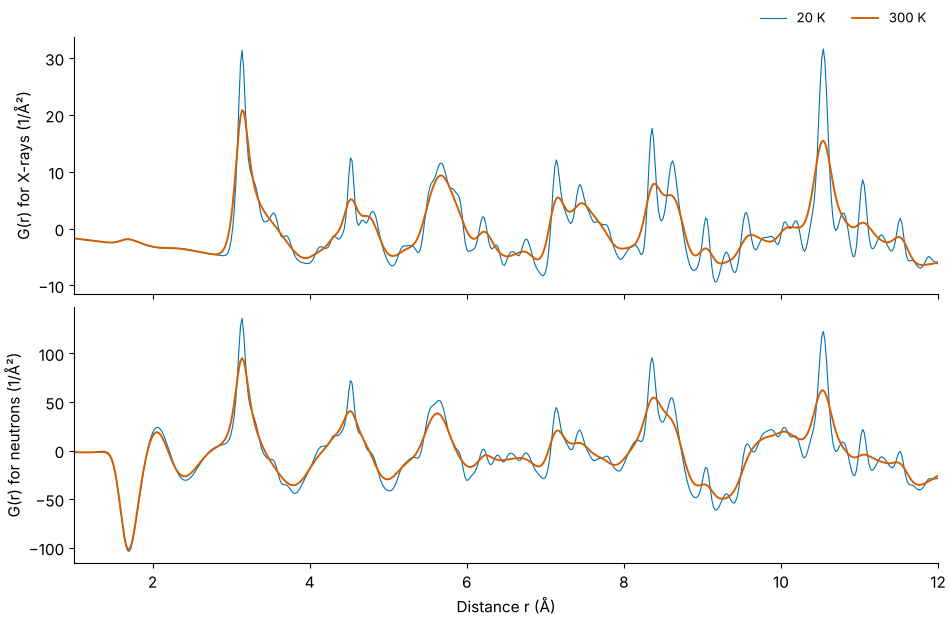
The reduced pair distribution function of S32 at 20 and 300 K, weighted for X-rays and for neutrons. The peaks' widths come from harmonic vibration alone, with no instrument's blur.

#### Kinetic energies and isotopes

An atom's kinetic energy K is half of its share of every mode's energy, and its mean force constant is its mass times its mean square angular frequency. K exceeds the classical 3kT/2 by an amount that, when hot, goes as the force constant over the mass, so among one element's sites the stiffest draws the heavy isotopes most. Modes too soft to count elsewhere are given their classical energy here. For a nominal isotope one unit heavier than the element's mean mass m, whether or not it has one, ln β = (K/kT − 3/2)/(m + 1), to first order in the mass. For the first site below at 300 K that is (116.687/25.852 − 1.5)/(1.01 + 1) = 1500.83×10⁻³. Between two phases at equilibrium the difference of their 1000 ln β is the vibrational part of the fractionation, per thousand. In the heaviest elements the nucleus's size matters more.

| Element | Atoms | Nearest neighbour (Å) | K at 20 K (meV) | K at 300 K | K at 600 K | Force constant (N/m) | 1000 ln β at 300 K | At 600 K |
| --- | --- | --- | --- | --- | --- | --- | --- | --- |
| H | 1 | 1.748 | 113.448 | 116.687 | 131.437 | 105 | 1500.83 | 518.98 |
| H | 1 | 1.824 | 97.809 | 100.291 | 117.226 | 73 | 1184.98 | 382.10 |
| H | 1 | 1.829 | 97.653 | 100.029 | 116.954 | 72 | 1179.93 | 379.48 |
| H | 1 | 1.687 | 111.458 | 114.640 | 130.601 | 106 | 1461.39 | 510.93 |
| H | 1 | 1.681 | 111.560 | 114.575 | 130.902 | 108 | 1460.13 | 513.83 |
| H | 1 | 1.720 | 102.546 | 106.022 | 123.395 | 89 | 1295.38 | 441.52 |
| H | 1 | 1.681 | 108.392 | 112.327 | 129.428 | 105 | 1416.83 | 499.63 |
| H | 1 | 1.862 | 102.139 | 103.831 | 119.220 | 75 | 1253.17 | 401.31 |
| H | 1 | 1.654 | 118.522 | 121.472 | 136.399 | 121 | 1593.01 | 566.77 |
| H | 1 | 1.688 | 104.958 | 109.655 | 127.066 | 99 | 1365.36 | 476.88 |
| H | 1 | 1.757 | 106.238 | 109.324 | 125.085 | 90 | 1358.99 | 457.80 |
| H | 1 | 1.662 | 107.227 | 111.864 | 129.673 | 107 | 1407.91 | 501.98 |
| H | 1 | 1.685 | 110.084 | 113.276 | 129.412 | 103 | 1435.11 | 499.48 |
| H | 1 | 1.673 | 112.203 | 115.726 | 132.201 | 112 | 1482.30 | 526.34 |
| H | 1 | 1.696 | 106.272 | 110.489 | 127.606 | 100 | 1381.42 | 482.08 |
| H | 1 | 1.686 | 109.570 | 113.239 | 130.120 | 107 | 1434.40 | 506.29 |
| H | 1 | 1.839 | 102.334 | 104.137 | 119.635 | 77 | 1259.06 | 405.30 |
| H | 1 | 1.676 | 111.251 | 114.391 | 130.935 | 109 | 1456.58 | 514.14 |
| H | 1 | 1.713 | 102.112 | 106.142 | 124.189 | 92 | 1297.68 | 449.16 |
| H | 1 | 1.696 | 108.650 | 111.931 | 128.718 | 103 | 1409.20 | 492.79 |
| H | 1 | 1.746 | 106.275 | 109.657 | 125.562 | 92 | 1365.41 | 462.39 |
| H | 1 | 1.691 | 107.717 | 111.262 | 128.250 | 102 | 1396.31 | 488.28 |
| H | 1 | 1.775 | 111.659 | 114.266 | 128.630 | 97 | 1454.19 | 491.94 |
| H | 1 | 1.676 | 107.067 | 111.109 | 128.661 | 104 | 1393.37 | 492.24 |
| H | 1 | 1.668 | 114.939 | 118.100 | 133.619 | 114 | 1528.04 | 539.99 |
| H | 1 | 1.749 | 104.933 | 107.162 | 122.489 | 83 | 1317.34 | 432.79 |
| H | 1 | 1.680 | 107.811 | 111.428 | 128.542 | 103 | 1399.52 | 491.10 |
| H | 1 | 1.777 | 108.357 | 111.152 | 126.322 | 92 | 1394.20 | 469.71 |
| H | 1 | 1.790 | 108.577 | 110.854 | 125.650 | 90 | 1388.45 | 463.24 |
| H | 1 | 1.633 | 115.562 | 119.454 | 135.585 | 121 | 1554.12 | 558.93 |
| H | 1 | 1.794 | 106.392 | 108.473 | 123.440 | 85 | 1342.59 | 441.95 |
| H | 1 | 1.677 | 107.068 | 111.025 | 128.602 | 104 | 1391.76 | 491.67 |
| H | 1 | 1.673 | 106.926 | 111.147 | 128.812 | 105 | 1394.11 | 493.69 |
| H | 1 | 1.677 | 107.930 | 111.901 | 129.178 | 105 | 1408.63 | 497.22 |
| H | 1 | 1.648 | 104.314 | 108.764 | 127.376 | 102 | 1348.20 | 479.87 |
| H | 1 | 1.706 | 108.562 | 111.615 | 128.006 | 100 | 1403.11 | 485.93 |
| Ho | 1 | 2.213 | 9.209 | 39.696 | 78.033 | 127 | 0.21 | 0.06 |
| Ho | 1 | 2.232 | 8.134 | 39.526 | 77.945 | 104 | 0.17 | 0.05 |
| Ho | 1 | 2.214 | 8.546 | 39.596 | 77.982 | 114 | 0.19 | 0.05 |
| Ho | 1 | 2.321 | 8.063 | 39.464 | 77.908 | 93 | 0.16 | 0.04 |
| Re | 1 | 1.662 | 13.324 | 41.638 | 79.336 | 616 | 0.59 | 0.18 |
| Re | 1 | 1.654 | 14.148 | 42.370 | 79.870 | 821 | 0.74 | 0.24 |
| Re | 1 | 1.685 | 13.583 | 42.141 | 79.668 | 729 | 0.69 | 0.22 |
| Re | 1 | 1.633 | 12.943 | 41.462 | 79.209 | 569 | 0.55 | 0.17 |
| Re | 1 | 1.676 | 13.936 | 41.600 | 79.274 | 586 | 0.58 | 0.18 |
| Re | 1 | 1.648 | 12.765 | 40.973 | 78.815 | 408 | 0.45 | 0.13 |

### Limits

As a test, six supercells were drawn from the harmonic phonons' own distribution of displacements, with zero-point motion. This is the rms force that the harmonic constants miss in them, as a share of the whole, at the first of 100, 300 and 600 K where it passes 40%. A large share need not shift an element's mean frequency much.

| T (K) | All atoms of S32 | H | Ho | Re |
| --- | --- | --- | --- | --- |
| 100 | 38% | 37% | 48% | 40% |
| 300 | 41% | 40% | 56% | 41% |

The motion is harmonic, so the peaks are symmetric. These values have no error bar of their own. With the force constants interpolated between the supercell's own wave vectors, S32 has imaginary modes down to 0.82i THz, which are left out of any sum that meets them. At q = (1/2, 0, 0) in the conventional cell's reciprocal axes, interpolation gives 0.79i THz, and a supercell that holds that wave vector gives 0.81i THz. So the structure may distort when cold, and values that hang on the lowest modes are unsure. In S32 41% of the rms force at 300 K isn't harmonic, so its values at that temperature and above are rough. For Ho in S32 48% of the rms force isn't harmonic at 100 K, so that element's motion is rough from there. No separate long-range electric term is added to the phonons, so the splitting of longitudinal from transverse optical modes is missing at Γ and rough near it. The H–H shell has no clear end, as the next distance after 1.694 Å is 1.720 Å. The Ho–H shell has no clear end, as the next distance after 2.939 Å is 3.071 Å. A shell ends at the widest gap in its distances that begins within 1.35 times the shortest. For loose contacts a small change of structure can move that end far, so their counts and means can't be compared between polymorphs. The H–H contacts stop at 1.694 Å, and the next is at 1.720 Å. Hydrogen's ln β is rough, since it is first order in a mass that doubles.

## Carrier masses of Ho2Re3H18 (S32)

The bands are VASP's, in r²SCAN, with a Hubbard U where the polymorph has one.

The values are those of state S32, which stands for the polymorph.

### The bands

The cell, in Å, is the one relaxed in r²SCAN+rVV10, with 46 atoms. Tensors below are in its Cartesian frame, directions in square brackets are the nearest short multiples of its vectors, within 8°, and k-points are fractions of its reciprocal vectors.

```
    4.5469     0.0007    -0.0009
    2.2559     8.0533    -0.0004
    0.0956     2.3425     9.2610
```

The density was found in r²SCAN without spin–orbit coupling, in VASP, with plane waves to 500 eV on a 6×4×3 mesh. rVV10, which serves the forces, is left out. The density didn't settle in the first tries, of 13 and 53 steps, which the time below includes. The energy was then minimised directly in 21 steps, and the iterations shown are a restart from those orbitals.

VASP printed these iterations, with the energy, its change and the residuals:

```
       N       E                     dE             d eps       ncg     rms          rms(c)
DAV:   1    -0.589426219171E+03   -0.58943E+03   -0.25650E-04  9714   0.570E-02    0.120E+00
DAV:   2    -0.589426218551E+03    0.62034E-06   -0.12999E-05  8931   0.260E-02    0.115E+00
DAV:   3    -0.589426176664E+03    0.41887E-04   -0.13510E-05  7590   0.277E-02    0.109E-01
DAV:   4    -0.589426172987E+03    0.36769E-05   -0.68146E-06  7140   0.239E-02    0.497E-02
DAV:   5    -0.589426167440E+03    0.55474E-05   -0.49320E-06  6735   0.170E-02
   1 F= -.58942617E+03 E0= -.58942597E+03  d E =-.397183E-03
```

Transport needs the bands' slopes within a few kT of each edge, which a uniform mesh smooths over where a valley is narrow. So the levels were found on a 10×6×6 mesh, and its spacing was then halved, up to three times, wherever a band bends sharply near an edge. That gave 422 distinct k-points, 184 of them on the uniform mesh. 4 valence and 1 conduction bands come within 1.2 eV of the edges, and BoltzTraP2 fitted each by a Fourier series that reaches 205 Å in real space. The density, the levels and the fit took 1676 s on 60 CPUs (Intel Xeon).

These are the levels in eV that VASP returned at the 160 k-points that come nearest to either edge, with the nearest first. V1 is the highest valence level and C1 the lowest conduction level.

| k | V3 | V2 | V1 | C1 |
| --- | --- | --- | --- | --- |
| (0, 0.5, 0) | 4.3123 | 4.4752 | 4.8276 | 5.8968 |
| (0.5, 0, 0) | 3.5751 | 3.7246 | 4.4534 | 4.8858 |
| (0.5, 0, 0.042) | 3.5747 | 3.7247 | 4.4511 | 4.8860 |
| (0.5, 0.042, 0.042) | 3.5728 | 3.7252 | 4.4513 | 4.8864 |
| (0.5, 0, 0.083) | 3.5735 | 3.7250 | 4.4444 | 4.8865 |
| (0.5, 0.042, 0) | 3.5726 | 3.7254 | 4.4536 | 4.8865 |
| (0.5, 0.042, −0.042) | 3.5716 | 3.7259 | 4.4512 | 4.8870 |
| (0.5, 0.083, 0.083) | 3.5665 | 3.7267 | 4.4453 | 4.8879 |
| (0.5, 0.083, 0.042) | 3.5665 | 3.7271 | 4.4519 | 4.8881 |
| (0.5, 0, 0.167) | 3.5708 | 3.7256 | 4.4194 | 4.8883 |
| (0.5, 0.083, 0.167) | 3.5658 | 3.7268 | 4.4206 | 4.8885 |
| (0.5, 0.083, 0) | 3.5658 | 3.7277 | 4.4541 | 4.8886 |
| (0.5, 0.083, −0.042) | 3.5646 | 3.7284 | 4.4517 | 4.8893 |
| (0.5, 0.083, 0.25) | 3.5681 | 3.7274 | 4.3852 | 4.8899 |
| (0.5, 0.083, −0.083) | 3.5631 | 3.7291 | 4.4450 | 4.8902 |
| (0.5, 0, 0.25) | 3.5718 | 3.7256 | 4.3839 | 4.8904 |
| (0.5, 0.125, 0.042) | 3.5573 | 3.7299 | 4.4527 | 4.8908 |
| (0.5, 0.125, 0) | 3.5566 | 3.7308 | 4.4549 | 4.8915 |
| (0.5, 0.083, 0.333) | 3.5769 | 3.7277 | 4.3478 | 4.8916 |
| (0.5, 0, 0.333) | 3.5801 | 3.7245 | 4.3464 | 4.8923 |
| (0.5, 0.167, 0.167) | 3.5501 | 3.7308 | 4.4229 | 4.8923 |
| (0.5, 0.083, −0.167) | 3.5619 | 3.7300 | 4.4201 | 4.8923 |
| (0.5, 0.167, 0.25) | 3.5566 | 3.7314 | 4.3878 | 4.8923 |
| (0.5, 0.5, 0.5) | 3.6059 | 3.7429 | 4.3122 | 4.8926 |
| (0.5, 0.5, 0.417) | 3.6060 | 3.7429 | 4.3234 | 4.8929 |
| (0.5, 0.167, 0.333) | 3.5700 | 3.7330 | 4.3505 | 4.8931 |
| (0.5, 0.083, 0.417) | 3.5889 | 3.7273 | 4.3189 | 4.8932 |
| (0.5, 0.167, 0.083) | 3.5484 | 3.7319 | 4.4473 | 4.8932 |
| (0.5, 0, 0.417) | 3.5912 | 3.7229 | 4.3176 | 4.8933 |
| (0.5, 0.417, 0.417) | 3.5986 | 3.7408 | 4.3239 | 4.8935 |
| (0.5, 0.417, 0.5) | 3.6076 | 3.7420 | 4.3126 | 4.8935 |
| (0.5, 0, 0.5) | 3.5964 | 3.7221 | 4.3067 | 4.8937 |
| (0.5, 0.5, 0.333) | 3.6064 | 3.7433 | 4.3527 | 4.8938 |
| (0.475, −0.125, 0) | 3.5826 | 3.7298 | 4.4464 | 4.8938 |
| (0.475, −0.125, −0.042) | 3.5812 | 3.7291 | 4.4437 | 4.8938 |
| (0.5, 0.083, −0.25) | 3.5675 | 3.7297 | 4.3847 | 4.8941 |
| (0.5, 0.417, −0.417) | 3.6144 | 3.7432 | 4.3236 | 4.8941 |
| (0.5, 0.167, 0.417) | 3.5858 | 3.7346 | 4.3215 | 4.8943 |
| (0.5, 0.417, 0.333) | 3.5909 | 3.7401 | 4.3532 | 4.8943 |
| (0.5, 0.083, 0.5) | 3.5956 | 3.7268 | 4.3078 | 4.8944 |
| (0.5, 0.167, 0) | 3.5481 | 3.7342 | 4.4558 | 4.8947 |
| (0.5, 0.25, 0.333) | 3.5695 | 3.7357 | 4.3528 | 4.8949 |
| (0.5, 0.333, 0.417) | 3.5932 | 3.7389 | 4.3245 | 4.8949 |
| (0.5, 0.083, −0.333) | 3.5799 | 3.7284 | 4.3474 | 4.8950 |
| (0.5, 0.083, −0.417) | 3.5918 | 3.7272 | 4.3186 | 4.8951 |
| (0.5, 0.333, 0.333) | 3.5780 | 3.7370 | 4.3536 | 4.8952 |
| (0.5, 0.25, 0.25) | 3.5534 | 3.7341 | 4.3901 | 4.8952 |
| (0.5, 0.5, 0.25) | 3.6065 | 3.7448 | 4.3907 | 4.8952 |
| (0.5, 0.333, 0.5) | 3.6068 | 3.7412 | 4.3131 | 4.8953 |
| (0.5, 0.25, 0.417) | 3.5875 | 3.7382 | 4.3238 | 4.8953 |
| (0.5, 0.417, −0.333) | 3.6170 | 3.7445 | 4.3528 | 4.8953 |
| (0.5, 0.417, 0.25) | 3.5869 | 3.7409 | 4.3909 | 4.8956 |
| (0.5, 0.167, 0.5) | 3.5962 | 3.7355 | 4.3103 | 4.8957 |
| (0.5, 0.25, 0.5) | 3.6010 | 3.7405 | 4.3124 | 4.8963 |
| (0.5, 0.333, 0.25) | 3.5664 | 3.7367 | 4.3910 | 4.8963 |
| (0.5, 0.25, 0.167) | 3.5441 | 3.7346 | 4.4249 | 4.8964 |
| (0.5, 0.333, −0.417) | 3.6143 | 3.7432 | 4.3239 | 4.8964 |
| (0.5, 0.167, −0.083) | 3.5503 | 3.7363 | 4.4469 | 4.8965 |
| (0.5, 0.5, 0.167) | 3.6059 | 3.7471 | 4.4266 | 4.8969 |
| (0.5, 0.417, −0.25) | 3.6151 | 3.7465 | 4.3908 | 4.8969 |
| (0.5, 0.167, −0.417) | 3.5962 | 3.7360 | 4.3210 | 4.8971 |
| (0.475, −0.083, 0.042) | 3.5846 | 3.7300 | 4.4401 | 4.8971 |
| (0.475, −0.083, 0) | 3.5840 | 3.7297 | 4.4416 | 4.8973 |
| (0.5, 0.417, 0.167) | 3.5871 | 3.7433 | 4.4264 | 4.8974 |
| (0.5, 0.25, −0.417) | 3.6055 | 3.7420 | 4.3231 | 4.8977 |
| (0.5, 0.167, −0.167) | 3.5586 | 3.7374 | 4.4222 | 4.8979 |
| (0.5, 0.333, −0.333) | 3.6141 | 3.7449 | 4.3529 | 4.8979 |
| (0.5, 0.333, 0.167) | 3.5618 | 3.7385 | 4.4260 | 4.8980 |
| (0.5, 0.167, −0.333) | 3.5867 | 3.7365 | 4.3497 | 4.8981 |
| (0.5, 0.25, 0.083) | 3.5432 | 3.7370 | 4.4492 | 4.8981 |
| (0.5, 0.167, −0.25) | 3.5723 | 3.7372 | 4.3870 | 4.8984 |
| (0.5, 0.5, 0.083) | 3.6046 | 3.7492 | 4.4516 | 4.8984 |
| (0.5, 0.417, −0.167) | 3.6099 | 3.7484 | 4.4266 | 4.8985 |
| (0.5, 0.5, 0) | 3.6040 | 3.7501 | 4.4604 | 4.8990 |
| (0.5, 0.417, 0.083) | 3.5903 | 3.7463 | 4.4512 | 4.8991 |
| (0.5, 0.25, −0.333) | 3.6008 | 3.7429 | 4.3519 | 4.8993 |
| (0.5, 0.333, −0.25) | 3.6077 | 3.7464 | 4.3906 | 4.8996 |
| (0.5, 0.417, −0.083) | 3.6028 | 3.7493 | 4.4515 | 4.8998 |
| (0.5, 0.25, 0) | 3.5496 | 3.7403 | 4.4578 | 4.9000 |
| (0.5, 0.333, 0.083) | 3.5650 | 3.7418 | 4.4505 | 4.9000 |
| (0.5, 0.417, 0) | 3.5957 | 3.7486 | 4.4602 | 4.9000 |
| (0, 0.5, 0.083) | 4.3045 | 4.4788 | 4.8129 | 5.8820 |
| (0.5, 0.25, −0.25) | 3.5897 | 3.7436 | 4.3893 | 4.9006 |
| (0.5, 0.333, −0.167) | 3.5974 | 3.7474 | 4.4261 | 4.9010 |
| (0.5, 0.25, −0.083) | 3.5612 | 3.7428 | 4.4490 | 4.9011 |
| (0.5, 0.25, −0.167) | 3.5755 | 3.7438 | 4.4245 | 4.9013 |
| (0.5, 0.333, 0) | 3.5737 | 3.7451 | 4.4593 | 4.9014 |
| (0.5, 0.333, −0.083) | 3.5853 | 3.7471 | 4.4507 | 4.9017 |
| (0.475, −0.042, 0) | 3.5839 | 3.7309 | 4.4366 | 4.9026 |
| (0.475, −0.042, −0.042) | 3.5828 | 3.7312 | 4.4339 | 4.9032 |
| (0, 0.417, 0) | 4.3083 | 4.4754 | 4.8076 | 5.9096 |
| (0.475, 0, 0.042) | 3.5812 | 3.7333 | 4.4304 | 4.9084 |
| (0.475, 0, 0) | 3.5806 | 3.7337 | 4.4318 | 4.9094 |
| (0.05, 0.5, 0) | 4.3001 | 4.4691 | 4.8018 | 5.8796 |
| (0.45, −0.25, −0.417) | 3.6486 | 3.7373 | 4.3041 | 4.9161 |
| (0.45, −0.333, −0.417) | 3.6697 | 3.7188 | 4.3038 | 4.9162 |
| (0.45, −0.25, 0.5) | 3.6609 | 3.7419 | 4.2973 | 4.9164 |
| (0.45, −0.333, 0.5) | 3.6806 | 3.7231 | 4.2970 | 4.9170 |
| (0.45, −0.333, −0.333) | 3.6565 | 3.7185 | 4.3263 | 4.9173 |
| (0.45, −0.25, −0.333) | 3.6359 | 3.7324 | 4.3266 | 4.9173 |
| (0.475, 0.042, 0) | 3.5738 | 3.7375 | 4.4277 | 4.9173 |
| (0.05, −0.417, 0) | 4.2990 | 4.4724 | 4.7957 | 5.8830 |
| (0.475, 0.042, −0.042) | 3.5720 | 3.7384 | 4.4251 | 4.9182 |
| (0.45, −0.25, 0.417) | 3.6702 | 3.7441 | 4.3088 | 4.9183 |
| (0, 0.417, −0.083) | 4.3125 | 4.4744 | 4.7946 | 5.8852 |
| (0.45, −0.167, 0.5) | 3.6414 | 3.7545 | 4.2900 | 4.9192 |
| (0.45, −0.25, −0.25) | 3.6299 | 3.7299 | 4.3566 | 4.9193 |
| (0.45, −0.333, 0.417) | 3.6863 | 3.7297 | 4.3086 | 4.9197 |
| (0.45, −0.333, −0.25) | 3.6489 | 3.7225 | 4.3565 | 4.9198 |
| (0.45, −0.167, −0.417) | 3.6293 | 3.7536 | 4.2968 | 4.9200 |
| (0.45, −0.417, −0.417) | 3.6567 | 3.7321 | 4.2960 | 4.9202 |
| (0.45, −0.167, 0.417) | 3.6512 | 3.7524 | 4.3014 | 4.9203 |
| (0, 0.417, 0.083) | 4.2914 | 4.4821 | 4.7926 | 5.9025 |
| (0.45, −0.417, 0.5) | 3.6661 | 3.7321 | 4.2893 | 4.9209 |
| (0.45, −0.25, 0.333) | 3.6762 | 3.7440 | 4.3343 | 4.9211 |
| (0.45, −0.25, −0.167) | 3.6338 | 3.7318 | 4.3857 | 4.9218 |
| (0.45, −0.417, −0.333) | 3.6478 | 3.7353 | 4.3184 | 4.9222 |
| (0.45, −0.167, −0.333) | 3.6204 | 3.7497 | 4.3190 | 4.9223 |
| (0.45, −0.167, 0.333) | 3.6561 | 3.7492 | 4.3267 | 4.9226 |
| (0.45, −0.333, −0.167) | 3.6515 | 3.7298 | 4.3857 | 4.9234 |
| (0.45, −0.333, 0.333) | 3.6889 | 3.7359 | 4.3342 | 4.9239 |
| (0.45, −0.25, 0.25) | 3.6779 | 3.7436 | 4.3652 | 4.9240 |
| (0.475, 0.083, 0.042) | 3.5658 | 3.7411 | 4.4232 | 4.9241 |
| (0.45, −0.25, −0.083) | 3.6428 | 3.7370 | 4.4067 | 4.9242 |
| (0.45, −0.417, 0.417) | 3.6723 | 3.7356 | 4.3009 | 4.9246 |
| (0.45, −0.083, 0.5) | 3.6233 | 3.7588 | 4.2783 | 4.9252 |
| (0.45, −0.167, 0.25) | 3.6557 | 3.7475 | 4.3572 | 4.9255 |
| (0.05, 0.5, −0.083) | 4.2930 | 4.4739 | 4.7877 | 5.8603 |
| (0.45, −0.167, −0.25) | 3.6190 | 3.7451 | 4.3487 | 4.9256 |
| (0.45, −0.083, 0.417) | 3.6308 | 3.7549 | 4.2895 | 4.9256 |
| (0.475, 0.083, 0) | 3.5649 | 3.7419 | 4.4245 | 4.9256 |
| (0.45, −0.25, 0) | 3.6539 | 3.7421 | 4.4156 | 4.9260 |
| (0.45, −0.25, 0.167) | 3.6740 | 3.7443 | 4.3928 | 4.9261 |
| (0.45, −0.417, −0.25) | 3.6442 | 3.7411 | 4.3487 | 4.9267 |
| (0.45, −0.25, 0.083) | 3.6652 | 3.7445 | 4.4107 | 4.9268 |
| (0.05, 0.5, 0.083) | 4.2927 | 4.4708 | 4.7864 | 5.8708 |
| (0.45, −0.333, −0.083) | 3.6604 | 3.7378 | 4.4068 | 4.9275 |
| (0.45, −0.083, −0.417) | 3.6139 | 3.7611 | 4.2849 | 4.9275 |
| (0.45, 0.5, −0.417) | 3.6267 | 3.7592 | 4.2842 | 4.9278 |
| (0.45, 0.5, 0.5) | 3.6304 | 3.7562 | 4.2775 | 4.9281 |
| (0.45, −0.167, 0.167) | 3.6507 | 3.7473 | 4.3844 | 4.9282 |
| (0.45, −0.333, 0.25) | 3.6897 | 3.7404 | 4.3651 | 4.9284 |
| (0.45, −0.083, 0.333) | 3.6329 | 3.7518 | 4.3144 | 4.9284 |
| (0.45, −0.167, −0.167) | 3.6223 | 3.7423 | 4.3773 | 4.9287 |
| (0.45, −0.167, 0.083) | 3.6431 | 3.7469 | 4.4021 | 4.9303 |
| (0.45, −0.417, 0.333) | 3.6746 | 3.7420 | 4.3265 | 4.9308 |
| (0.45, −0.167, −0.083) | 3.6279 | 3.7427 | 4.3980 | 4.9308 |
| (0.45, −0.333, 0) | 3.6712 | 3.7436 | 4.4157 | 4.9310 |
| (0.05, −0.417, 0.083) | 4.3024 | 4.4701 | 4.7820 | 5.8660 |
| (0.45, −0.167, 0) | 3.6351 | 3.7450 | 4.4068 | 4.9313 |
| (0.45, 0.5, −0.333) | 3.6245 | 3.7632 | 4.3067 | 4.9317 |
| (0.45, −0.333, 0.167) | 3.6873 | 3.7438 | 4.3927 | 4.9317 |
| (0.45, −0.083, −0.333) | 3.6096 | 3.7604 | 4.3068 | 4.9322 |
| (0.45, 0.5, 0.417) | 3.6358 | 3.7549 | 4.2892 | 4.9327 |
| (0.45, −0.333, 0.083) | 3.6809 | 3.7454 | 4.4107 | 4.9327 |
| (0.05, −0.417, −0.083) | 4.2832 | 4.4792 | 4.7804 | 5.8718 |
| (0.45, −0.417, −0.167) | 3.6479 | 3.7482 | 4.3778 | 4.9329 |
| (0.45, −0.083, 0.25) | 3.6312 | 3.7507 | 4.3443 | 4.9329 |
| (0.45, 0, 0.5) | 3.6027 | 3.7623 | 4.2667 | 4.9334 |
| (0.45, 0, 0.417) | 3.6062 | 3.7595 | 4.2776 | 4.9338 |

BoltzTraP2 returned 4.8274 eV for the valence band's top and 4.8859 eV for the conduction band's bottom. Their difference is a gap of 0.058 eV, against 0.253 eV in the run that relaxed the cell, which had rVV10 and other settings. The gap is left as it is, with no hybrid's correction.

A series can swing between its points, so 40 further k-points beside the edges were calculated and kept out of the fit:

| k | V1 calculated | V1 fitted | C1 calculated | C1 fitted |
| --- | --- | --- | --- | --- |
| (0.003, 0.322, −0.007) | 4.7467 | 4.7466 | 5.9408 | 5.9407 |
| (−0.016, 0.325, 0.019) | 4.7542 | 4.7537 | 5.9379 | 5.9378 |
| (−0.01, 0.365, −0.047) | 4.7779 | 4.7779 | 5.9109 | 5.9111 |
| (−0.041, 0.392, 0.038) | 4.7884 | 4.7881 | 5.8965 | 5.8965 |
| (0.003, 0.322, −0.174) | 4.6987 | 4.6981 | 5.8396 | 5.8396 |
| (−0.016, 0.325, −0.148) | 4.7189 | 4.7183 | 5.8597 | 5.8597 |
| (−0.01, 0.365, −0.214) | 4.7076 | 4.7076 | 5.7996 | 5.7996 |
| (−0.041, 0.392, −0.129) | 4.7609 | 4.7605 | 5.8526 | 5.8526 |
| (0.003, 0.488, −0.007) | 4.8269 | 4.8269 | 5.8968 | 5.8968 |
| (−0.016, 0.491, 0.019) | 4.8246 | 4.8246 | 5.8939 | 5.8940 |
| (−0.01, −0.468, −0.047) | 4.8174 | 4.8174 | 5.8968 | 5.8967 |
| (−0.041, −0.441, 0.038) | 4.7901 | 4.7896 | 5.8895 | 5.8890 |
| (0.003, 0.488, 0.159) | 4.7768 | 4.7767 | 5.8460 | 5.8460 |
| (−0.016, 0.491, 0.185) | 4.7601 | 4.7603 | 5.8217 | 5.8218 |
| (−0.01, −0.468, 0.119) | 4.7941 | 4.7941 | 5.8623 | 5.8623 |
| (−0.041, −0.441, 0.205) | 4.7199 | 4.7187 | 5.7906 | 5.7904 |
| (0.103, 0.488, −0.007) | 4.7159 | 4.7160 | 5.8299 | 5.8298 |
| (0.084, 0.491, 0.019) | 4.7513 | 4.7505 | 5.8528 | 5.8525 |
| (0.09, −0.468, −0.047) | 4.7462 | 4.7462 | 5.8306 | 5.8310 |
| (0.059, −0.441, 0.038) | 4.7903 | 4.7905 | 5.8687 | 5.8688 |
| (−0.497, −0.012, −0.007) | 4.4529 | 4.4529 | 4.8864 | 4.8864 |
| (0.484, −0.009, 0.019) | 4.4450 | 4.4449 | 4.8941 | 4.8942 |
| (0.49, 0.032, −0.047) | 4.4454 | 4.4454 | 4.8931 | 4.8930 |
| (0.459, 0.059, 0.038) | 4.3919 | 4.3919 | 4.9585 | 4.9585 |
| (−0.497, −0.012, 0.159) | 4.4214 | 4.4214 | 4.8893 | 4.8893 |
| (0.484, −0.009, 0.185) | 4.4068 | 4.4069 | 4.8940 | 4.8941 |
| (0.49, 0.032, 0.119) | 4.4317 | 4.4318 | 4.8914 | 4.8914 |
| (0.459, 0.059, 0.205) | 4.3578 | 4.3581 | 4.9421 | 4.9419 |
| (−0.497, −0.012, 0.326) | 4.3489 | 4.3489 | 4.8930 | 4.8930 |
| (0.484, −0.009, 0.352) | 4.3355 | 4.3356 | 4.8961 | 4.8962 |
| (0.49, 0.032, 0.286) | 4.3652 | 4.3653 | 4.8933 | 4.8932 |
| (0.459, 0.059, 0.371) | 4.2977 | 4.2980 | 4.9280 | 4.9279 |
| (−0.497, 0.155, 0.159) | 4.4263 | 4.4262 | 4.8898 | 4.8899 |
| (0.484, 0.158, 0.185) | 4.4017 | 4.4023 | 4.9099 | 4.9093 |
| (0.49, 0.199, 0.119) | 4.4305 | 4.4312 | 4.9071 | 4.9066 |
| (0.459, 0.226, 0.205) | 4.3516 | 4.3521 | 4.9670 | 4.9666 |
| (−0.497, 0.155, 0.326) | 4.3540 | 4.3540 | 4.8917 | 4.8917 |
| (0.484, 0.158, 0.352) | 4.3322 | 4.3325 | 4.9043 | 4.9042 |
| (0.49, 0.199, 0.286) | 4.3660 | 4.3662 | 4.9015 | 4.9013 |
| (0.459, 0.226, 0.371) | 4.2926 | 4.2929 | 4.9418 | 4.9417 |

Over all the bands, weighted by how near each level is to its edge, the root mean square miss is 0.3 meV. The series doesn't overshoot the calculated edges.

### Valleys and band edges

A valley is a minimum of a band's distance from the gap. Minima with a barrier of under 15 meV between them count as one valley, which is placed at a point of symmetry if it holds one, and its depth is that of its lowest point. These lie within 0.3 eV of their edge. Copies are those that symmetry makes, less any that are joined in that way, and more copies or bands hold more carriers at the same energy.

| Carriers | k | Depth (eV) | Copies | Bands |
| --- | --- | --- | --- | --- |
| holes | (0, 0.5, 0) | 0.000 | 1 | 1 |
| electrons | (0.5, 0, 0) | 0.000 | 1 | 1 |

The highest valence band is 0.70 eV wide among the calculated points, and the lowest conduction band 1.08 eV.

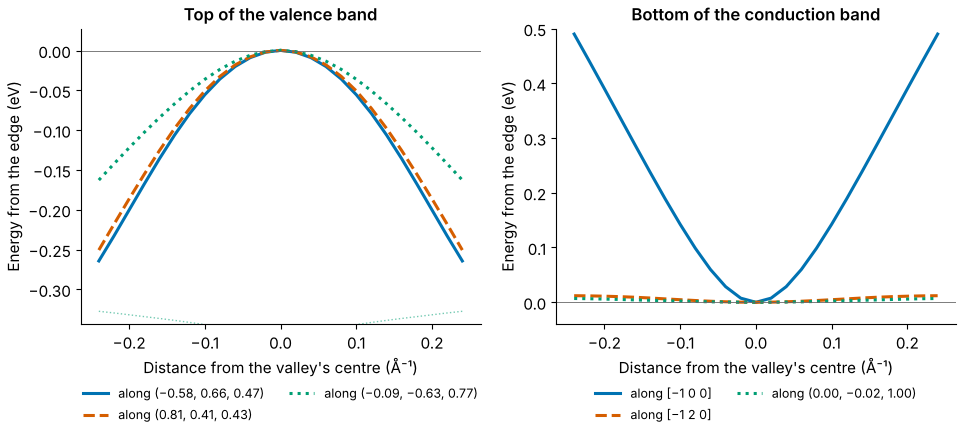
The interpolated bands of Ho2Re3H18 (S32) near each edge, in r²SCAN, along the three principal axes of that side's conductivity. Thick lines are the band at the edge, and thin ones any of the next three that come into view. The two panels have their own scales.

The band at the holes' edge, in eV from that edge, through k = (0, 0.5, 0):

| Distance (Å⁻¹) | Along (−0.58, 0.66, 0.47) | Along (0.81, 0.41, 0.43) | Along (−0.09, −0.63, 0.77) |
| --- | --- | --- | --- |
| −0.24 | −0.2643 | −0.2506 | −0.1627 |
| −0.22 | −0.2329 | −0.2182 | −0.1423 |
| −0.20 | −0.2003 | −0.1864 | −0.1222 |
| −0.18 | −0.1677 | −0.1554 | −0.1028 |
| −0.16 | −0.1360 | −0.1257 | −0.0843 |
| −0.14 | −0.1062 | −0.0979 | −0.0669 |
| −0.12 | −0.0791 | −0.0727 | −0.0507 |
| −0.10 | −0.0555 | −0.0507 | −0.0361 |
| −0.08 | −0.0357 | −0.0324 | −0.0236 |
| −0.06 | −0.0201 | −0.0181 | −0.0134 |
| −0.04 | −0.0089 | −0.0079 | −0.0059 |
| −0.02 | −0.0021 | −0.0018 | −0.0014 |
| 0.00 | 0.0002 | 0.0002 | 0.0002 |
| 0.02 | −0.0021 | −0.0018 | −0.0014 |
| 0.04 | −0.0089 | −0.0079 | −0.0059 |
| 0.06 | −0.0201 | −0.0181 | −0.0134 |
| 0.08 | −0.0357 | −0.0324 | −0.0236 |
| 0.10 | −0.0555 | −0.0507 | −0.0361 |
| 0.12 | −0.0791 | −0.0727 | −0.0507 |
| 0.14 | −0.1062 | −0.0979 | −0.0669 |
| 0.16 | −0.1360 | −0.1257 | −0.0843 |
| 0.18 | −0.1677 | −0.1554 | −0.1028 |
| 0.20 | −0.2003 | −0.1864 | −0.1222 |
| 0.22 | −0.2329 | −0.2182 | −0.1423 |
| 0.24 | −0.2643 | −0.2506 | −0.1627 |

Its rise is its mean move away from the gap at ±0.04 Å⁻¹, and a parabola has m/mₑ = 3.81 eV Å² × k² over that rise. These masses are the fitted series' at this one point, and the next section's average over all the warm carriers.

| Along | Rise (meV) | Mass (mₑ) |
| --- | --- | --- |
| (−0.58, 0.66, 0.47) | 9.10 | 0.67 |
| (0.81, 0.41, 0.43) | 8.10 | 0.75 |
| (−0.09, −0.63, 0.77) | 6.10 | 1.0 |

The band at the electrons' edge, in eV from that edge, through k = (0.5, 0, 0):

| Distance (Å⁻¹) | Along [−1 0 0] | Along [−1 2 0] | Along (0.00, −0.02, 1.00) |
| --- | --- | --- | --- |
| −0.24 | 0.4901 | 0.0119 | 0.0068 |
| −0.22 | 0.4405 | 0.0116 | 0.0064 |
| −0.20 | 0.3901 | 0.0110 | 0.0057 |
| −0.18 | 0.3393 | 0.0102 | 0.0050 |
| −0.16 | 0.2885 | 0.0091 | 0.0042 |
| −0.14 | 0.2383 | 0.0077 | 0.0035 |
| −0.12 | 0.1893 | 0.0061 | 0.0027 |
| −0.10 | 0.1424 | 0.0046 | 0.0020 |
| −0.08 | 0.0986 | 0.0031 | 0.0014 |
| −0.06 | 0.0598 | 0.0018 | 0.0007 |
| −0.04 | 0.0284 | 0.0008 | 0.0003 |
| −0.02 | 0.0074 | 0.0001 | 0.0000 |
| 0.00 | −0.0001 | −0.0001 | −0.0001 |
| 0.02 | 0.0074 | 0.0001 | 0.0000 |
| 0.04 | 0.0284 | 0.0008 | 0.0003 |
| 0.06 | 0.0598 | 0.0018 | 0.0007 |
| 0.08 | 0.0986 | 0.0031 | 0.0014 |
| 0.10 | 0.1424 | 0.0046 | 0.0020 |
| 0.12 | 0.1893 | 0.0061 | 0.0027 |
| 0.14 | 0.2383 | 0.0077 | 0.0035 |
| 0.16 | 0.2885 | 0.0091 | 0.0042 |
| 0.18 | 0.3393 | 0.0102 | 0.0050 |
| 0.20 | 0.3901 | 0.0110 | 0.0057 |
| 0.22 | 0.4405 | 0.0116 | 0.0064 |
| 0.24 | 0.4901 | 0.0119 | 0.0068 |

Its rises and masses are found in the same way.

| Along | Rise (meV) | Mass (mₑ) |
| --- | --- | --- |
| [−1 0 0] | 28.50 | 0.21 |
| [−1 2 0] | 0.90 | 6.8 |
| (0.00, −0.02, 1.00) | 0.40 | 15 |

### Effective masses

The mass that counts for conduction averages over every valley and band that the carriers occupy. With one time τ between collisions, σ = ne²τ/m, so the calculated σ/τ and n give the tensor 1/m without any knowledge of τ.

For holes at 300 K, BoltzTraP2 returned these densities and conductivities, with σ/τ in 10¹⁶ S/(m s):

| Fermi level into the band (eV) | Holes per cm³ | xx | xy | xz | yy | yz | zz |
| --- | --- | --- | --- | --- | --- | --- | --- |
| −0.190 | 1.26×10¹⁶ | 0.0450 | −0.0019 | 0.0004 | 0.0395 | 0.0081 | 0.0358 |
| −0.170 | 2.73×10¹⁶ | 0.0975 | −0.0041 | 0.0008 | 0.0857 | 0.0177 | 0.0776 |
| −0.150 | 5.91×10¹⁶ | 0.2113 | −0.0088 | 0.0017 | 0.1856 | 0.0383 | 0.1681 |
| −0.130 | 1.28×10¹⁷ | 0.4576 | −0.0191 | 0.0036 | 0.4019 | 0.0828 | 0.3639 |
| −0.110 | 2.77×10¹⁷ | 0.9894 | −0.0413 | 0.0077 | 0.8686 | 0.1791 | 0.7866 |
| −0.090 | 5.97×10¹⁷ | 2.1329 | −0.0890 | 0.0166 | 1.8715 | 0.3858 | 1.6946 |
| −0.070 | 1.28×10¹⁸ | 4.5689 | −0.1904 | 0.0352 | 4.0044 | 0.8257 | 3.6253 |
| −0.050 | 2.71×10¹⁸ | 9.6623 | −0.4017 | 0.0730 | 8.4489 | 1.7432 | 7.6462 |
| −0.030 | 5.59×10¹⁸ | 19.9328 | −0.8254 | 0.1451 | 17.3497 | 3.5833 | 15.6893 |
| −0.010 | 1.11×10¹⁹ | 39.3799 | −1.6191 | 0.2670 | 33.9869 | 7.0325 | 30.6877 |
| +0.010 | 2.05×10¹⁹ | 72.9463 | −2.9662 | 0.4368 | 62.0759 | 12.8809 | 55.8928 |
| +0.030 | 3.54×10¹⁹ | 124.8570 | −5.0058 | 0.6093 | 104.0750 | 21.6689 | 93.2561 |
| +0.050 | 5.64×10¹⁹ | 197.2430 | −7.7921 | 0.6871 | 159.9780 | 33.4026 | 142.2460 |
| +0.070 | 8.40×10¹⁹ | 290.4490 | −11.3287 | 0.5343 | 227.7670 | 47.5838 | 200.2000 |

Between those rows, the 2.0×10¹⁹ holes per cm³ of a net doping of 10¹⁷ have this σ/τ, in the same unit:

```
   70.2699    -2.8595     0.4245
   -2.8595    59.8568    12.4181
    0.4245    12.4181    53.9056
```

Dividing by ne²/mₑ = 55.75, also in that unit, gives 1/m in 1/mₑ:

```
    1.260    -0.051     0.008
   -0.051     1.074     0.223
    0.008     0.223     0.967
```

Its principal masses are 0.77 along (0.77, −0.53, −0.35), 0.82 along [2 1 1] and 1.3 along (−0.08, −0.62, 0.78). The conductivity mass of grains side by side is their harmonic mean, 0.909 mₑ. The Fermi level lies 0.009 eV inside the band, where one parabolic band of free electrons would hold 2.49×10¹⁹ per cm³. The density-of-states mass is therefore (1.98×10¹⁹/2.49×10¹⁹)^(2/3) = 0.858 mₑ.

With four different tenths of the k-points left out of the fit, though never the two at the edges, the conductivity mass is 0.9080, 0.9105, 0.9077 and 0.9088. Its largest change, 0.0017 mₑ, is taken as the error from the sampling.

For electrons at 300 K, BoltzTraP2 returned these densities and conductivities, with σ/τ in 10¹⁶ S/(m s):

| Fermi level into the band (eV) | Electrons per cm³ | xx | xy | xz | yy | yz | zz |
| --- | --- | --- | --- | --- | --- | --- | --- |
| −0.258 | 1.25×10¹⁶ | 0.1024 | −0.0011 | 0.0002 | 0.0015 | 0.0000 | 0.0006 |
| −0.238 | 2.72×10¹⁶ | 0.2221 | −0.0024 | 0.0004 | 0.0032 | 0.0000 | 0.0012 |
| −0.218 | 5.89×10¹⁶ | 0.4816 | −0.0053 | 0.0009 | 0.0069 | 0.0001 | 0.0027 |
| −0.198 | 1.28×10¹⁷ | 1.0437 | −0.0115 | 0.0020 | 0.0150 | 0.0002 | 0.0058 |
| −0.178 | 2.77×10¹⁷ | 2.2618 | −0.0249 | 0.0044 | 0.0324 | 0.0004 | 0.0125 |
| −0.158 | 5.99×10¹⁷ | 4.8996 | −0.0539 | 0.0094 | 0.0703 | 0.0008 | 0.0271 |
| −0.138 | 1.30×10¹⁸ | 10.6049 | −0.1164 | 0.0204 | 0.1521 | 0.0018 | 0.0586 |
| −0.118 | 2.80×10¹⁸ | 22.9145 | −0.2507 | 0.0439 | 0.3287 | 0.0040 | 0.1267 |
| −0.098 | 6.04×10¹⁸ | 49.3308 | −0.5362 | 0.0940 | 0.7075 | 0.0091 | 0.2735 |
| −0.078 | 1.29×10¹⁹ | 105.3750 | −1.1289 | 0.1983 | 1.5107 | 0.0209 | 0.5873 |
| −0.058 | 2.72×10¹⁹ | 221.4710 | −2.3023 | 0.4064 | 3.1731 | 0.0507 | 1.2480 |
| −0.038 | 5.56×10¹⁹ | 450.7420 | −4.4095 | 0.7859 | 6.4509 | 0.1307 | 2.5986 |

Between those rows, the 2.0×10¹⁹ electrons per cm³ of a net doping of 10¹⁷ have this σ/τ, in the same unit:

```
  161.3154    -1.7028     0.2998
   -1.7028     2.3120     0.0344
    0.2998     0.0344     0.9040
```

Dividing by ne²/mₑ = 55.78, also in that unit, gives 1/m in 1/mₑ:

```
    2.892    -0.031     0.005
   -0.031     0.041     0.001
    0.005     0.001     0.016
```

Its principal masses are 0.35 along [1 0 0], 24 along [−1 2 0] and over 30 along (0.00, −0.03, 1.00). The conductivity mass of grains side by side is their harmonic mean, 1.02 mₑ. The Fermi level lies 0.067 eV from the edge, inside the gap, where one parabolic band of free electrons would hold 1.83×10¹⁸ per cm³. The density-of-states mass is therefore (1.98×10¹⁹/1.83×10¹⁸)^(2/3) = 4.90 mₑ.

With four different tenths of the k-points left out of the fit, though never the two at the edges, the conductivity mass is 1.018, 1.018, 1.019 and 1.019. Its largest change, 0.0020 mₑ, is taken as the error from the sampling. BoltzTraP2's four fits and sums, for both carriers, took 61 s on 4 CPUs (AMD EPYC).

Hotter carriers reach further from the edge, where a band is no longer a parabola and other valleys begin:

| Carriers | T (K) | Lightest | Middle | Heaviest | Conductivity mass | Density-of-states mass |
| --- | --- | --- | --- | --- | --- | --- |
| holes | 300 | 0.774 | 0.819 | 1.27 | 0.909 | 0.858 |
| holes | 600 | 0.894 | 1.27 | 2.06 | 1.26 | 1.03 |
| holes | 900 | 1.01 | 2.27 | 3.72 | 1.76 | 1.28 |
| electrons | 300 | 0.346 | 24.3 | over 30 | 1.02 | 4.90 |
| electrons | 600 | 0.394 | 25.4 | over 30 | 1.15 | 3.37 |
| electrons | 900 | 0.446 | 20.9 | over 30 | 1.29 | 2.65 |

### The undoped crystal

A band holds carriers as N = 2(m kT/2πħ²)^(3/2) levels at its edge would, with m the density-of-states mass above. Heat then excites nᵢ = √(N_c N_v) exp(−E_g/2kT) of each kind. The gap is 0.058 eV, as these bands have it, with no hybrid's correction, which may make nᵢ too high, and is kept at its value for atoms at rest.

| T (K) | N_c (per cm³) | N_v (per cm³) | E_g/2kT | nᵢ (per cm³) | Fermi level above the valence top (eV) |
| --- | --- | --- | --- | --- | --- |
| 300 | 2.72×10²⁰ | 1.99×10¹⁹ | 1.13 | 2.38×10¹⁹ | −0.005 |
| 600 | 4.39×10²⁰ | 7.39×10¹⁹ | 0.57 | 1.02×10²⁰ | −0.017 |
| 900 | 5.62×10²⁰ | 1.89×10²⁰ | 0.38 | 2.24×10²⁰ | −0.013 |

### The Hall effect

With one kind of carrier alone, a Hall measurement gives n/r in place of the carriers' density n. With one time between collisions, the factor r is 1 for a single parabolic band, and departs from it where bands are warped or where light and heavy carriers conduct together. The sums were taken on a mesh of 125×63×55. For each carrier, S is the sum of v²(−∂f/∂E) along an axis, in 1/mₑ, and A is that of the slopes times the band's curvature in the plane of two axes, in 1/mₑ². For a field along axis 3, r₃ = A₁₂/(S₁S₂), and likewise for the others. None is given where the carriers would have to move along an axis with a mass over 3, since they would hop. A time that changes with energy would raise r. The fit and these sums took 17 s on 16 CPUs (Intel Xeon @ 2.80GHz).

For holes, axes 1, 2 and 3 lie along (−0.58, 0.67, 0.47), (0.81, 0.40, 0.42) and (−0.09, −0.63, 0.77).

| T (K) | Per cm³ | S₁ | S₂ | S₃ | A₂₃ | A₁₃ | A₁₂ | r₁ | r₂ | r₃ |
| --- | --- | --- | --- | --- | --- | --- | --- | --- | --- | --- |
| 300 | 10¹⁷ | 1.321 | 1.247 | 0.8216 | 1.032 | 1.100 | 1.649 | 1.01 | 1.01 | 1.00 |
| 300 | 10¹⁹ | 1.304 | 1.236 | 0.8046 | 1.002 | 1.064 | 1.614 | 1.01 | 1.01 | 1.00 |
| 300 | 10²⁰ | 1.163 | 1.137 | 0.6726 | 0.7703 | 0.7950 | 1.317 | 1.01 | 1.02 | 1.00 |
| 600 | 10¹⁷ | 1.021 | 1.038 | 0.5685 | 0.6425 | 0.6565 | 1.101 | 1.09 | 1.13 | 1.06 |
| 600 | 10¹⁹ | 1.008 | 1.029 | 0.5581 | 0.6266 | 0.6385 | 1.079 | 1.09 | 1.13 | 1.06 |
| 600 | 10²⁰ | 0.9080 | 0.9589 | 0.4758 | 0.5040 | 0.5003 | 0.9007 | 1.11 | 1.16 | 1.07 |
| 900 | 10¹⁷ | 0.7347 | 0.8443 | 0.3493 | 0.3632 | 0.3526 | 0.6549 | 1.24 | 1.37 | 1.16 |
| 900 | 10¹⁹ | 0.7286 | 0.8402 | 0.3445 | 0.3568 | 0.3456 | 0.6450 | 1.25 | 1.38 | 1.16 |
| 900 | 10²⁰ | 0.6787 | 0.8062 | 0.3059 | 0.3063 | 0.2903 | 0.5656 | 1.26 | 1.40 | 1.17 |

### Limits

A mass's error bar is its largest change when a tenth of the k-points is left out of the fit. That covers the sampling alone, and not the functional or the model. Along [−1 2 0] and (0.00, −0.03, 1.00) the electrons' mass is over 3, so their motion that way would be by hopping, and band transport's values along it aren't to be believed. Heat excites so many carriers across this gap that a net doping of 10¹⁷ means 2.0×10¹⁹ holes or 2.0×10¹⁹ electrons per cm³ at 300 K, and the masses are for those. Spin–orbit coupling is left out of S32, though heavy elements make up much of a band edge in the run that relaxed the cell, so that side's mass is uncertain. The 4f electrons are held in the core, so their levels and moments, which may trap or scatter carriers, are left out. No Boltzmann mobility is given. It would need the static permittivity and the elastic constants of this cell from DFT. Whether the crystal can be doped is a question for its defects.

## Thermoelectric transport in Ho2Re3H18 (S32)

The bands are VASP's, in r²SCAN, with a Hubbard U where the polymorph has one.

The values are those of state S32, which stands for the polymorph. The bands, and any rates of scattering, are those of the calculation of the carriers.

### From the bands alone

The Seebeck coefficient S is the mean entropy that a carrier takes with it, over its charge. It depends on how the time between collisions changes with energy, and not on its size, so with few carriers, all of one kind, the bands nearly settle it. Rigid bands are filled to each doping. Two simple models show how much it hangs on the scattering: one time for all carriers, and a rate in proportion to the density of states, as sound waves give. σ/τ is the conductivity for each second of that one time. A mean S is tr(σS)/tr σ, in which each direction counts by its conductivity, so off-diagonal terms can put it outside the three entries shown. The second model's rate can turn the sign of S, which is that model's doing and no prediction. Where heat excites about as many carriers as the doping gives, electrons and holes cancel in S, which then hangs on the gap and on the ratio of their times.

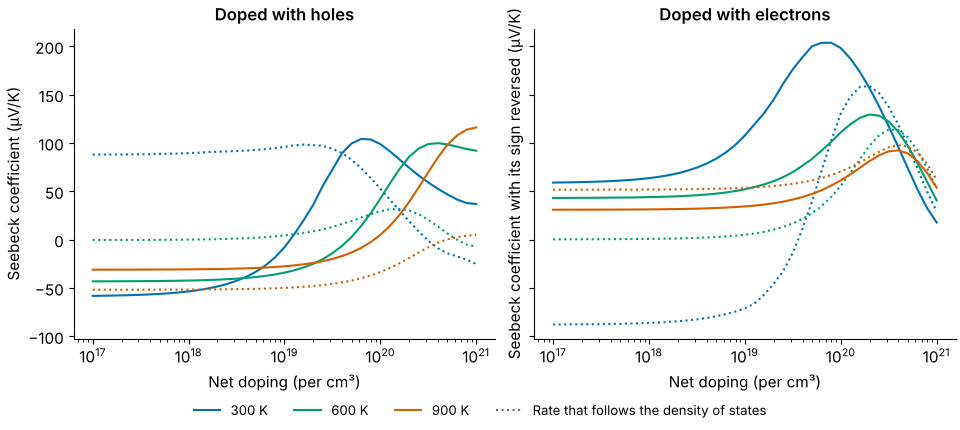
The Seebeck coefficient of Ho2Re3H18 (S32) from its bands alone, for grains side by side. Solid lines give every carrier the same time between collisions, and dotted ones a rate of scattering in proportion to the density of states.

With holes, BoltzTraP2's sums give the following, with S in μV/K:

| T (K) | Net doping per cm³ | Fermi level into the band (eV) | S xx | S yy | S zz | Mean S | Mean S in the second model | σ/τ (S/(m s)) |
| --- | --- | --- | --- | --- | --- | --- | --- | --- |
| 300 | 10¹⁷ | +0.009 | −187 | +191 | +198 | −58 | +88 | 1.17×10¹⁸ |
| 300 | 3×10¹⁷ | +0.009 | −186 | +191 | +198 | −57 | +88 | 1.16×10¹⁸ |
| 300 | 10¹⁸ | +0.009 | −183 | +191 | +197 | −53 | +90 | 1.16×10¹⁸ |
| 300 | 3×10¹⁸ | +0.011 | −175 | +189 | +194 | −43 | +92 | 1.16×10¹⁸ |
| 300 | 10¹⁹ | +0.017 | −139 | +182 | +184 | −8 | +96 | 1.18×10¹⁸ |
| 300 | 3×10¹⁹ | +0.033 | −26 | +160 | +157 | +69 | +95 | 1.37×10¹⁸ |
| 300 | 10²⁰ | +0.080 | +101 | +101 | +93 | +99 | +53 | 2.86×10¹⁸ |
| 300 | 3×10²⁰ | +0.156 | +82 | +49 | +33 | +61 | +1 | 6.62×10¹⁸ |
| 300 | 10²¹ | +0.264 | +63 | −9 | −28 | +37 | −25 | 1.28×10¹⁹ |
| 600 | 10¹⁷ | +0.025 | −115 | +160 | +144 | −43 | 0 | 3.85×10¹⁸ |
| 600 | 3×10¹⁷ | +0.025 | −115 | +160 | +144 | −43 | 0 | 3.85×10¹⁸ |
| 600 | 10¹⁸ | +0.026 | −114 | +160 | +144 | −42 | 0 | 3.84×10¹⁸ |
| 600 | 3×10¹⁸ | +0.026 | −113 | +159 | +144 | −40 | +1 | 3.84×10¹⁸ |
| 600 | 10¹⁹ | +0.029 | −107 | +158 | +143 | −34 | +4 | 3.81×10¹⁸ |
| 600 | 3×10¹⁹ | +0.037 | −88 | +153 | +138 | −15 | +13 | 3.79×10¹⁸ |
| 600 | 10²⁰ | +0.063 | −12 | +134 | +119 | +42 | +29 | 4.00×10¹⁸ |
| 600 | 3×10²⁰ | +0.126 | +114 | +86 | +69 | +98 | +22 | 5.95×10¹⁸ |
| 600 | 10²¹ | +0.237 | +129 | +11 | +1 | +92 | −7 | 1.24×10¹⁹ |
| 900 | 10¹⁷ | +0.022 | −68 | +138 | +99 | −31 | −52 | 6.76×10¹⁸ |
| 900 | 3×10¹⁷ | +0.022 | −68 | +138 | +99 | −31 | −52 | 6.76×10¹⁸ |
| 900 | 10¹⁸ | +0.022 | −68 | +138 | +99 | −31 | −52 | 6.76×10¹⁸ |
| 900 | 3×10¹⁸ | +0.022 | −67 | +138 | +99 | −30 | −51 | 6.76×10¹⁸ |
| 900 | 10¹⁹ | +0.024 | −64 | +137 | +100 | −27 | −50 | 6.74×10¹⁸ |
| 900 | 3×10¹⁹ | +0.029 | −57 | +135 | +100 | −20 | −46 | 6.68×10¹⁸ |
| 900 | 10²⁰ | +0.047 | −29 | +128 | +99 | +5 | −33 | 6.61×10¹⁸ |
| 900 | 3×10²⁰ | +0.094 | +55 | +102 | +85 | +66 | −9 | 7.17×10¹⁸ |
| 900 | 10²¹ | +0.205 | +144 | +37 | +35 | +116 | +5 | 1.22×10¹⁹ |

With four different tenths of the k-points left out of the fit, the mean S at 300 K and 10¹⁹ holes per cm³ is −7.7, −8.0, −7.5 and −7.8.

With electrons, BoltzTraP2's sums give the following, with S in μV/K:

| T (K) | Net doping per cm³ | Fermi level into the band (eV) | S xx | S yy | S zz | Mean S | Mean S in the second model | σ/τ (S/(m s)) |
| --- | --- | --- | --- | --- | --- | --- | --- | --- |
| 300 | 10¹⁷ | −0.067 | −187 | +191 | +198 | −59 | +88 | 1.17×10¹⁸ |
| 300 | 3×10¹⁷ | −0.067 | −188 | +191 | +198 | −60 | +87 | 1.17×10¹⁸ |
| 300 | 10¹⁸ | −0.066 | −191 | +192 | +199 | −64 | +86 | 1.17×10¹⁸ |
| 300 | 3×10¹⁸ | −0.065 | −198 | +193 | +201 | −74 | +83 | 1.18×10¹⁸ |
| 300 | 10¹⁹ | −0.060 | −220 | +196 | +208 | −108 | +71 | 1.22×10¹⁸ |
| 300 | 3×10¹⁹ | −0.047 | −246 | +190 | +220 | −174 | +19 | 1.46×10¹⁸ |
| 300 | 10²⁰ | −0.020 | −213 | +66 | +144 | −198 | −130 | 2.98×10¹⁸ |
| 300 | 3×10²⁰ | +0.021 | −123 | −80 | −115 | −122 | −141 | 7.96×10¹⁸ |
| 300 | 10²¹ | +0.143 | −16 | −20 | −72 | −18 | −29 | 2.03×10¹⁹ |
| 600 | 10¹⁷ | −0.084 | −115 | +160 | +144 | −43 | 0 | 3.85×10¹⁸ |
| 600 | 3×10¹⁷ | −0.083 | −115 | +160 | +144 | −43 | −1 | 3.85×10¹⁸ |
| 600 | 10¹⁸ | −0.083 | −116 | +160 | +144 | −44 | −1 | 3.85×10¹⁸ |
| 600 | 3×10¹⁸ | −0.082 | −118 | +160 | +145 | −46 | −2 | 3.86×10¹⁸ |
| 600 | 10¹⁹ | −0.080 | −123 | +162 | +146 | −52 | −5 | 3.88×10¹⁸ |
| 600 | 3×10¹⁹ | −0.072 | −135 | +164 | +148 | −69 | −16 | 3.99×10¹⁸ |
| 600 | 10²⁰ | −0.048 | −158 | +166 | +144 | −111 | −56 | 4.65×10¹⁸ |
| 600 | 3×10²⁰ | +0.006 | −136 | +99 | +41 | −124 | −113 | 7.90×10¹⁸ |
| 600 | 10²¹ | +0.148 | −39 | −27 | −111 | −41 | −53 | 1.90×10¹⁹ |
| 900 | 10¹⁷ | −0.080 | −68 | +138 | +99 | −31 | −52 | 6.77×10¹⁸ |
| 900 | 3×10¹⁷ | −0.080 | −68 | +138 | +99 | −31 | −52 | 6.77×10¹⁸ |
| 900 | 10¹⁸ | −0.080 | −68 | +138 | +99 | −31 | −52 | 6.77×10¹⁸ |
| 900 | 3×10¹⁸ | −0.079 | −69 | +138 | +99 | −32 | −52 | 6.77×10¹⁸ |
| 900 | 10¹⁹ | −0.077 | −71 | +139 | +99 | −34 | −54 | 6.80×10¹⁸ |
| 900 | 3×10¹⁹ | −0.072 | −77 | +140 | +98 | −41 | −58 | 6.88×10¹⁸ |
| 900 | 10²⁰ | −0.054 | −94 | +143 | +90 | −61 | −70 | 7.27×10¹⁸ |
| 900 | 3×10²⁰ | −0.004 | −109 | +133 | +37 | −91 | −95 | 9.15×10¹⁸ |
| 900 | 10²¹ | +0.150 | −52 | +9 | −123 | −54 | −62 | 1.78×10¹⁹ |

With four different tenths of the k-points left out of the fit, the mean S at 300 K and 10¹⁹ electrons per cm³ is −107.8, −108.0, −107.7 and −107.9.

### Limits

The error bar on a Seebeck coefficient from the bands alone is its largest change when a tenth of the k-points is left out of the fit. That covers the sampling alone, and not the functional or the model. Along [−1 2 0] and (0.00, −0.03, 1.00) the electrons' mass is over 3, so their motion that way would be by hopping, and band transport's values along it aren't to be believed. Heat excites so many carriers across this gap that a net doping of 10¹⁷ means 2.0×10¹⁹ holes or 2.0×10¹⁹ electrons per cm³ at 300 K, and the masses are for those. Spin–orbit coupling is left out of S32, though heavy elements make up much of a band edge in the run that relaxed the cell, so that side's mass is uncertain. The 4f electrons are held in the core, so their levels and moments, which may trap or scatter carriers, are left out. No power factor is given. It would need the static permittivity and the elastic constants of this cell from DFT. The bands are taken as rigid, and as they are at 0 K. Whether the crystal can be doped so far, or survives these temperatures, isn't decided here.
